# Simulated properties of Na9CaCu9Hg6Pd2Br36, polymorph S11

The nominal charges in Na9CaCu9Hg6Pd2Br36 are Na +1, Ca +2, Cu +1, Hg +2, Pd +2 and Br -1. A structure search gave the polymorphs and their orderings their names. “The learned potential” is the interatomic potential of that search. Our DFT code, like VASP, is a plane-wave DFT code. These logs supplement a report on the compound, whose other calculations supply the inputs that aren't derived here.

S11, an ordered state, as relaxed in r²SCAN+rVV10 with no U, in fractional coordinates:
P1; a 11.899, b 12.396, c 14.004, α 105.9, β 105.6, γ 110.5
Na 0.880 0.070 0.858
Na 0.869 0.401 0.863
Na 0.721 0.573 0.518
Na 0.369 0.555 0.836
Na 0.719 0.903 0.513
Na 0.716 0.226 0.510
Na 0.882 0.733 0.853
Na 0.562 0.069 0.177
Na 0.559 0.411 0.171
Ca 0.556 0.735 0.185
Cu 0.326 0.889 0.509
Cu 0.566 0.189 0.894
Cu 0.207 0.117 0.685
Cu 0.427 0.303 0.330
Cu 0.189 0.781 0.181
Cu 0.310 0.546 0.502
Cu 0.183 0.456 0.185
Cu 0.179 0.381 0.957
Cu 0.194 0.111 0.184
Hg 0.532 0.382 0.683
Hg 0.967 0.926 0.335
Hg 0.926 0.230 0.338
Hg 0.926 0.570 0.358
Hg 0.204 0.718 0.990
Hg 0.205 0.054 0.981
Pd 0.544 0.075 0.690
Pd 0.543 0.737 0.680
Br 0.981 0.985 0.020
Br 0.767 0.145 0.688
Br 0.458 0.779 0.515
Br 0.988 0.980 0.534
Br 0.000 0.326 0.012
Br 0.772 0.471 0.683
Br 0.462 0.119 0.528
Br 0.985 0.325 0.535
Br 0.978 0.659 0.028
Br 0.770 0.813 0.683
Br 0.449 0.444 0.496
Br 0.997 0.666 0.555
Br 0.320 0.659 0.675
Br 0.134 0.803 0.347
Br 0.808 0.462 0.159
Br 0.316 0.670 0.219
Br 0.318 0.990 0.687
Br 0.136 0.144 0.342
Br 0.787 0.787 0.143
Br 0.319 0.996 0.210
Br 0.291 0.312 0.667
Br 0.124 0.465 0.340
Br 0.796 0.126 0.140
Br 0.296 0.319 0.179
Br 0.638 0.317 0.346
Br 0.417 0.482 0.016
Br 0.132 0.155 0.833
Br 0.633 0.386 0.891
Br 0.657 0.655 0.347
Br 0.455 0.811 0.014
Br 0.112 0.481 0.831
Br 0.616 0.672 0.828
Br 0.661 0.987 0.344
Br 0.460 0.156 0.018
Br 0.134 0.816 0.840
Br 0.617 0.019 0.848
Na has 6 Br at 2.83–3.06 Å; Ca has 6 Br at 2.85–2.92 Å; Cu has 3 or 4 Br at 2.32–2.73 Å; Hg has 2 to 5 Br at 2.45–3.04 Å (uncounted ones from 3.02); Pd has 4 Br at 2.46–2.53 Å.
By those neighbours, the Na polyhedra share corners and edges with one another and form a three-dimensional network; no two Ca share an anion; the Cu polyhedra share corners with one another and form isolated groups and sheets; the Hg polyhedra share corners with one another and form isolated groups; no two Pd share an anion. All the bonds between cations and anions together form a three-dimensional network.

A calculation below may use another cell or other axes, or relax the structure again.

## Magnetism of Na9CaCu9Hg6Pd2Br36, polymorph S11

These runs look for the magnetic ground state. They fix a Hubbard U, try several fillings of the open shells, and go on to compare spin orders where there are any to compare.

Starting structure, polymorph S11, as r²SCAN+rVV10 relaxed it
atoms  volume (Å³ an atom)
63     27.008

Our DFT code, linear response in r²SCAN+U, polymorph S11, in a first state, with U in = Pd 4.0 eV, cell repeated 1×1×1
Crystal: 63 atoms, lattice volume = 1701.519 Å³
Pd (atom 55 and its equivalents): n₀ = 9.2051, χ₀ = -0.3886 eV⁻¹, χ = -0.1073 eV⁻¹, U = 6.749 eV
Pd (atom 56 and its equivalents): n₀ = 9.1561, χ₀ = -0.2195 eV⁻¹, χ = -0.1063 eV⁻¹, U = 4.852 eV

Our DFT code, linear response in r²SCAN+U, polymorph S11, in the lowest state of the search below, with U in = Pd 5.8 eV, cell repeated 1×1×1
Crystal: 63 atoms, lattice volume = 1701.519 Å³
Pd (atom 55 and its equivalents): n₀ = 9.2223, χ₀ = -0.2655 eV⁻¹, χ = -0.0933 eV⁻¹, U = 6.953 eV
Pd (atom 56 and its equivalents): n₀ = 9.1811, χ₀ = -0.2093 eV⁻¹, χ = -0.1023 eV⁻¹, U = 4.999 eV



Occupation-matrix control in r²SCAN+U, polymorph S11, Pd with 9 electrons on one of the cell's two Pd ions, over which the whole cell's energy is shared, while the others start as they last ended: 5 of 5 starts converged (the shell has 5 high-spin fillings), and the lowest 5 are listed
start                                  above lowest (eV an ion)  gap (eV)  moments (μB)
↑ z2 xz yz x2-y2 xy, ↓ z2 xz yz xy     0.0000                    0.06      Cu |m| 0.00 to 0.12 Pd +0.45,+0.16
↑ z2 xz yz x2-y2 xy, ↓ xz yz x2-y2 xy  0.0000                    0.06      Cu |m| 0.00 to 0.12 Pd +0.45,+0.18
↑ z2 xz yz x2-y2 xy, ↓ z2 xz x2-y2 xy  0.0113                    0.03      Cu |m| 0.00 to 0.10 Pd +0.44,+0.14
↑ z2 xz yz x2-y2 xy, ↓ z2 yz x2-y2 xy  0.0113                    0.03      Cu |m| 0.00 to 0.10 Pd +0.44,+0.14
↑ z2 xz yz x2-y2 xy, ↓ z2 xz yz x2-y2  1.5114                    0.04      Pd +0.99,+0.13

Occupation-matrix control in r²SCAN+U, polymorph S11, Pd with 8 electrons on one of the cell's two Pd ions, over which the whole cell's energy is shared, while the others start as they last ended: 12 of 12 starts converged (the shell has 10 high-spin fillings), and the lowest 10 are listed
start                               above lowest (eV an ion)  gap (eV)  moments (μB)
↑ z2 xz yz x2-y2 xy, ↓ xz yz xy     0.0000                    0.06      Cu |m| 0.00 to 0.12 Pd +0.45,+0.18
↑ z2 xz yz x2-y2 xy, ↓ z2 xz xy     0.0000                    0.06      Cu |m| 0.00 to 0.12 Pd +0.45,+0.18
↑ z2 xz yz x2-y2 xy, ↓ z2 yz xy     0.0000                    0.06      Cu |m| 0.00 to 0.12 Pd +0.45,+0.18
↑ z2 xz yz x2-y2 xy, ↓ z2 xz yz     0.0000                    0.06      Cu |m| 0.00 to 0.12 Pd +0.45,+0.18
↑ z2 xz yz x2-y2 xy, ↓ xz x2-y2 xy  0.0000                    0.06      Cu |m| 0.00 to 0.12 Pd +0.45,+0.18
↑ z2 xz yz x2-y2 xy, ↓ yz x2-y2 xy  0.0000                    0.06      Cu |m| 0.00 to 0.12 Pd +0.45,+0.18
↑ z2 xz yz x2-y2 xy, ↓ xz yz x2-y2  0.0000                    0.06      Cu |m| 0.00 to 0.12 Pd +0.45,+0.17
↑ z2 xz yz x2-y2 xy, ↓ z2 yz x2-y2  0.0000                    0.06      Cu |m| 0.00 to 0.12 Pd +0.45,+0.18
↑ z2 xz yz x2-y2 xy, ↓ z2 xz x2-y2  0.0018                    0.06      Cu |m| 0.00 to 0.12 Pd +0.45,-0.01
↑ xz yz x2-y2 xy, ↓ xz yz x2-y2 xy  0.0018                    0.06      Cu |m| 0.00 to 0.12 Pd +0.45,-0.01

Our DFT code, U-ramping in r²SCAN+U, polymorph S11 (some columns)
ramp step   1: up U = 0.0000 eV  F+E_penalty+E_count = -272437.96360115 eV  (n_scf = 31, accepted)
ramp step   2: up U = 0.2500 eV  F+E_penalty+E_count = -272437.82199862 eV  (n_scf = 11, accepted)
ramp step   3: up U = 0.5000 eV  F+E_penalty+E_count = -272437.68100821 eV  (n_scf = 11, accepted)
ramp step   4: up U = 1.0000 eV  F+E_penalty+E_count = -272437.40079191 eV  (n_scf = 12, accepted)
ramp step   5: up U = 1.5000 eV  F+E_penalty+E_count = -272437.12282538 eV  (n_scf = 12, accepted)
ramp step   6: up U = 2.2500 eV  F+E_penalty+E_count = -272436.70987491 eV  (n_scf = 13, accepted)
ramp step   7: up U = 3.0000 eV  F+E_penalty+E_count = -272436.30149938 eV  (n_scf = 13, accepted)
ramp step   8: up U = 3.7500 eV  F+E_penalty+E_count = -272435.89752953 eV  (n_scf = 13, accepted)
ramp step   9: up U = 4.5000 eV  F+E_penalty+E_count = -272435.49787928 eV  (n_scf = 16, accepted)
ramp step  10: up U = 5.2500 eV  F+E_penalty+E_count = -272435.10254226 eV  (n_scf = 16, accepted)
ramp step  11: up U = 5.8000 eV  F+E_penalty+E_count = -272434.81540938 eV  (n_scf = 16, accepted)

The routes to the ground state at that U, polymorph S11. Each is named for its start, which the run is free to leave. The fillings tried have the nominal charge's count of electrons, or one within an electron of it. Where none of them beat the state that the search began with, an element's lowest filling is that state's
route                          E (eV)         gap (eV)  moments (μB)
lowest of all                  -272434.8684   0.055     Cu |m| 0.00 to 0.12 Pd +0.45,+0.18
each element's lowest filling  -272434.86838  0.055     Cu |m| 0.00 to 0.12 Pd +0.45,+0.17
Our code's search              -272434.86643  0.055     Cu |m| 0.00 to 0.12 Pd +0.45,-0.09
U-ramping                      -272434.81451  0.168     Pd -0.00,-0.00

The state that goes on, after relaxation of the cell and atoms in r²SCAN+U+D4, polymorph S11
state      atoms  volume (Å³ an atom)  space group  E (eV)         gap (eV)  moments (μB)
filling 1  63     27.66                P1           -272441.22888  0.029     Cu |m| 0.01 to 0.27 Pd +0.79,+0.80

The primitive cell to which the supercells and wavevectors below refer, and its spins, polymorph S11
a =  12.0286   0.0584   0.1213  (Å; length 12.029)
b =  -4.3522  11.7023  -0.0679  (Å; length 12.486)
c =  -3.7519  -5.6751  12.3310  (Å; length 14.083)
element  fractional position   moment (μB)
Pd       0.5772 0.0749 0.6825  +0.79
Pd       0.5590 0.7551 0.7095  +0.80

Heisenberg fit, E = −Σ J s·s′ over pairs of unit spins within 13.5 Å, polymorph S11: 18 orders, rms energy 38.675 meV, rms miss of an order that is left out 38.675 meV
pair   distance (Å)  pairs a cell  J (meV)         error (meV)
Pd–Pd  4.06–4.06     1             not determined
Pd–Pd  8.47–8.47     1             not determined
Pd–Pd  11.65–11.65   1             not determined
Pd–Pd  11.77–11.77   1             not determined
Pd–Pd  12.03–12.03   2             not determined
Pd–Pd  12.49–12.49   2             not determined
Pd–Pd  13.04–13.04   1             not determined

Our DFT code, HSE06, polymorph S11, the lowest order, run in supercell 100/011/002
Crystal: 126 atoms, lattice volume = 3485.162 Å³
Magnetization: 0.0000 μB (670.0000 up, 670.0000 down)
Absolute magnetization: 7.5251 μB (∫|ρ↑−ρ↓|, with the PAW one-centre terms)
E sigma→0 (E₀):  -543959.918733 eV

Our DFT code, HSE06, polymorph S11, a rival (uddu in 100/011/002), run in supercell 100/011/002
Crystal: 126 atoms, lattice volume = 3485.162 Å³
Magnetization: 0.0000 μB (670.0000 up, 670.0000 down)
Absolute magnetization: 7.1346 μB (∫|ρ↑−ρ↓|, with the PAW one-centre terms)
E sigma→0 (E₀):  -543959.895290 eV

That rival above the lowest order, polymorph S11. It is the closest among the orders that fit one supercell with the lowest, kept their moments before the hybrid and differ from it in the fitted pairs' alignments. The hybrid's difference is rounded to a hundredth of a meV
functional  meV a primitive cell
r²SCAN+U    7.658
HSE06       11.720

No Monte Carlo for polymorph S11, as the fit doesn't determine the couplings: it misses an order that is left out by over two fifths of the rms energy
range of the orders' energies, a spin, over k_B (K): 775

The lowest order after its own relaxation in r²SCAN+U+D4, polymorph S11. A supercell has its own k-mesh, so this energy doesn't compare with the primitive cell's
state         atoms  volume (Å³ an atom)  space group  E (eV)         gap (eV)  moments (μB)
lowest order  126    27.677               P1           -544882.39137  0.043     Cu |m| 0.00 to 0.27 Pd +0.79,+0.80,-0.79,-0.80



Our DFT code, the lowest of the runs with spin–orbit coupling, polymorph S11. Fully relativistic potentials give this energy a zero of its own.
r²SCAN+U gives a shell that isn't half full too little orbital moment, in an f shell by several times, so its orbital and total moments here are unreliable
Magnetization: |M| = 0.0000 μB,  M = (-0.0000, +0.0000, +0.0000) μB
E sigma→0 (E₀):  -544263.527060 eV
--- Hubbard shell moments (per corrected site; Tr N in electrons; μ in μ_B) ---
  shell 0 (Pd): Tr N=9.1560  μ_S=(+0.3313, +0.2246, +0.6795)  μ_L=(+0.0335, +0.1188, +0.1182)  μ=(+0.3648, +0.3434, +0.7976)
  shell 1 (Pd): Tr N=9.1249  μ_S=(+0.3369, +0.2257, +0.6942)  μ_L=(-0.0014, +0.0500, +0.1906)  μ=(+0.3355, +0.2756, +0.8848)
  shell 2 (Pd): Tr N=9.1560  μ_S=(-0.3313, -0.2246, -0.6795)  μ_L=(-0.0335, -0.1188, -0.1182)  μ=(-0.3648, -0.3434, -0.7976)
  shell 3 (Pd): Tr N=9.1249  μ_S=(-0.3369, -0.2257, -0.6942)  μ_L=(+0.0014, -0.0500, -0.1906)  μ=(-0.3355, -0.2756, -0.8848)

On the structure relaxed in HSE06+D4, polymorph S11 (126 atoms, P1, 27.54 Å³ an atom). The gaps are between the points of a coarse k-mesh, and so are upper limits
method and order        E (eV)         gap (eV)  net moment (μB)  moments (μB)
HSE06+D4, lowest order  -543990.88677  1.583     0.0              Pd +0.00,-0.00,-0.00,+0.00
runs in which some moments turned over or changed size, to under a third, and which so ended in another state than they started in: that relaxation
before its relaxations r²SCAN+U gave this order next to no gap, so these gaps come from the relaxations, from the exact exchange or from the coarse mesh

Our DFT code, HSE06+D4, polymorph S11: the lowest order once more, with slower mixing, since none of the final hybrid runs ended in it. It is on the structure that r²SCAN+U+D4 relaxed, at 500 eV and on a 1×1×1 k-mesh
Crystal: 126 atoms, lattice volume = 3487.264 Å³
Magnetization: 0.0000 μB (670.0000 up, 670.0000 down)
Absolute magnetization: 7.5103 μB (∫|ρ↑−ρ↓|, with the PAW one-centre terms)
E sigma→0 (E₀):  -543987.253207 eV
gap on that mesh (eV): 0.334
element  moment in r²SCAN+U (μB)  in HSE06 (μB)
Cu       +0.24                    +0.36
Pd       +0.79                    +0.74
Pd       +0.80                    +0.37
Cu       -0.24                    -0.36
Pd       -0.79                    -0.74
Pd       -0.80                    -0.37

### Limits

An order is the lowest only among the collinear ones that were tried, and on the one state of the open shells that they started from. Any temperature is for classical spins with fitted couplings. For an open f shell that isn't half filled, those leave out the shell's large anisotropy, and the temperature is no prediction.

## Thermal expansion and heat capacity of polymorph S11

The phonons here are calculated in the learned interatomic potential that was used for the structure search.

A harmonic crystal doesn't expand. A real one does because its frequencies change with strain, so that straining it can lower the phonons' free energy at the cost of some elastic energy. Two routes are taken. The first expands to first order about the static structure, which gives every direction. The second finds the least of the free energy over several volumes, which also gives the bulk modulus against temperature, but it keeps the static shape of the cell at each volume. Neither includes the change of frequency that the phonons' own amplitudes bring.

### Polymorph S11

The structure (P1, 63 atoms) was taken from DFT and relaxed again in the learned potential, since phonons need a structure at rest in the forces that are used. Its volume went from 27.008 to 27.356 Å³ per atom, a change of 1.3%, and the furthest that an atom moved within the cell was 0.607 Å. The conventional cell is then a = 11.829, b = 12.471 and c = 14.208 Å, with α = 105.8°, β = 105.7° and γ = 110.7°.

The force constants come from moving each of the 63 atoms of the primitive cell by ±0.02 Å along three axes, in a supercell of 252 atoms whose shortest repeat is 20.0 Å. On a mesh of 8×6×6 wave vectors, which avoids Γ, the frequencies reach 8.02 THz and average 3.25 THz. The lowest is 0.06 THz, so none is imaginary.

The mesh's modes are spread as follows, per atom of the crystal. Each mode is divided among the elements by their shares of its kinetic energy.

| Frequency (THz) | All | Na | Ca | Cu | Br | Pd | Hg |
| --- | --- | --- | --- | --- | --- | --- | --- |
| 0.00 to 0.27 | 0.0034 | 0.0001 | 0.0000 | 0.0004 | 0.0019 | 0.0001 | 0.0009 |
| 0.27 to 0.53 | 0.0504 | 0.0009 | 0.0002 | 0.0099 | 0.0182 | 0.0010 | 0.0201 |
| 0.53 to 0.80 | 0.1481 | 0.0027 | 0.0004 | 0.0243 | 0.0555 | 0.0031 | 0.0621 |
| 0.80 to 1.07 | 0.2154 | 0.0051 | 0.0008 | 0.0389 | 0.1075 | 0.0047 | 0.0584 |
| 1.07 to 1.34 | 0.2361 | 0.0075 | 0.0010 | 0.0542 | 0.1291 | 0.0052 | 0.0390 |
| 1.34 to 1.60 | 0.1841 | 0.0082 | 0.0012 | 0.0445 | 0.1101 | 0.0032 | 0.0168 |
| 1.60 to 1.87 | 0.1522 | 0.0086 | 0.0010 | 0.0312 | 0.0993 | 0.0030 | 0.0091 |
| 1.87 to 2.14 | 0.1713 | 0.0091 | 0.0012 | 0.0204 | 0.1262 | 0.0029 | 0.0115 |
| 2.14 to 2.41 | 0.1347 | 0.0068 | 0.0010 | 0.0134 | 0.1058 | 0.0017 | 0.0060 |
| 2.41 to 2.67 | 0.1099 | 0.0065 | 0.0010 | 0.0090 | 0.0883 | 0.0018 | 0.0033 |
| 2.67 to 2.94 | 0.0862 | 0.0045 | 0.0002 | 0.0078 | 0.0667 | 0.0040 | 0.0030 |
| 2.94 to 3.21 | 0.0845 | 0.0091 | 0.0004 | 0.0076 | 0.0582 | 0.0071 | 0.0022 |
| 3.21 to 3.48 | 0.1162 | 0.0184 | 0.0003 | 0.0090 | 0.0733 | 0.0126 | 0.0026 |
| 3.48 to 3.74 | 0.0960 | 0.0210 | 0.0002 | 0.0099 | 0.0603 | 0.0013 | 0.0034 |
| 3.74 to 4.01 | 0.0811 | 0.0248 | 0.0002 | 0.0057 | 0.0471 | 0.0008 | 0.0026 |
| 4.01 to 4.28 | 0.1085 | 0.0351 | 0.0006 | 0.0083 | 0.0617 | 0.0009 | 0.0019 |
| 4.28 to 4.54 | 0.1265 | 0.0386 | 0.0008 | 0.0172 | 0.0660 | 0.0006 | 0.0034 |
| 4.54 to 4.81 | 0.1096 | 0.0320 | 0.0005 | 0.0154 | 0.0589 | 0.0004 | 0.0023 |
| 4.81 to 5.08 | 0.1312 | 0.0561 | 0.0005 | 0.0082 | 0.0647 | 0.0002 | 0.0016 |
| 5.08 to 5.35 | 0.1317 | 0.0449 | 0.0004 | 0.0163 | 0.0678 | 0.0002 | 0.0022 |
| 5.35 to 5.61 | 0.1101 | 0.0316 | 0.0005 | 0.0163 | 0.0581 | 0.0003 | 0.0032 |
| 5.61 to 5.88 | 0.0948 | 0.0285 | 0.0007 | 0.0164 | 0.0472 | 0.0003 | 0.0018 |
| 5.88 to 6.15 | 0.0796 | 0.0145 | 0.0037 | 0.0132 | 0.0418 | 0.0003 | 0.0060 |
| 6.15 to 6.42 | 0.0822 | 0.0095 | 0.0067 | 0.0215 | 0.0383 | 0.0003 | 0.0058 |
| 6.42 to 6.68 | 0.0571 | 0.0035 | 0.0219 | 0.0086 | 0.0197 | 0.0001 | 0.0033 |
| 6.68 to 6.95 | 0.0037 | 0.0004 | 0.0021 | 0.0002 | 0.0009 | 0.0000 | 0.0001 |
| 7.22 to 7.49 | 0.0340 | 0.0002 | 0.0000 | 0.0002 | 0.0138 | 0.0171 | 0.0026 |
| 7.49 to 7.75 | 0.0454 | 0.0003 | 0.0000 | 0.0005 | 0.0186 | 0.0219 | 0.0040 |
| 7.75 to 8.02 | 0.0159 | 0.0001 | 0.0000 | 0.0000 | 0.0092 | 0.0001 | 0.0065 |

#### Heat capacity and entropy

With x = hν/kT, a mode adds k·x²eˣ/(eˣ − 1)² to the heat capacity, k[x/(eˣ − 1) − ln(1 − e⁻ˣ)] to the entropy, and hν/2 + kT ln(1 − e⁻ˣ) to the free energy. These are averaged over the mesh, and given per atom. The mean square frequency is 14.34 THz², which corresponds to a Debye temperature of (h/k)·√(5⟨ν²⟩/3) = 235 K.

| T (K) | Free energy (meV) | Energy (meV) | Entropy (k) | Cv (k) | Cv (J/(g K)) |
| --- | --- | --- | --- | --- | --- |
| 0 | 20.16 | 20.16 | 0.0000 | 0.0000 | 0.0000 |
| 30 | 19.55 | 21.26 | 0.6612 | 0.9920 | 0.1017 |
| 40 | 18.83 | 22.25 | 0.9907 | 1.3063 | 0.1339 |
| 50 | 17.84 | 23.49 | 1.3121 | 1.5770 | 0.1616 |
| 75 | 14.20 | 27.47 | 2.0542 | 2.0775 | 0.2129 |
| 100 | 9.06 | 32.30 | 2.6970 | 2.3806 | 0.2439 |
| 125 | 2.64 | 37.65 | 3.2496 | 2.5643 | 0.2628 |
| 150 | −4.89 | 43.30 | 3.7282 | 2.6802 | 0.2746 |
| 200 | −22.72 | 55.16 | 4.5192 | 2.8092 | 0.2879 |
| 250 | −43.61 | 67.42 | 5.1538 | 2.8744 | 0.2945 |
| 300 | −66.98 | 79.89 | 5.6814 | 2.9113 | 0.2983 |
| 350 | −92.46 | 92.49 | 6.1320 | 2.9341 | 0.3007 |
| 400 | −119.74 | 105.17 | 6.5249 | 2.9492 | 0.3022 |
| 450 | −148.62 | 117.90 | 6.8729 | 2.9597 | 0.3033 |
| 500 | −178.92 | 130.67 | 7.1851 | 2.9672 | 0.3040 |
| 600 | −243.24 | 156.28 | 7.7271 | 2.9770 | 0.3051 |
| 700 | −311.85 | 181.97 | 8.1865 | 2.9830 | 0.3057 |
| 800 | −384.15 | 207.69 | 8.5851 | 2.9869 | 0.3061 |
| 900 | −459.68 | 233.44 | 8.9370 | 2.9896 | 0.3063 |
| 1000 | −538.08 | 259.21 | 9.2521 | 2.9915 | 0.3065 |

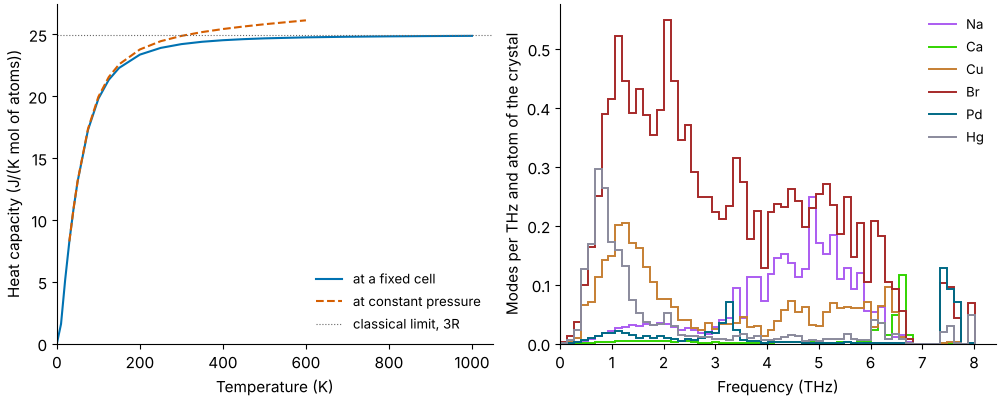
The lattice's heat capacity in S11 (left), and the density of the phonons from which it comes, divided among the elements by their shares of each mode's kinetic energy (right). The curve at constant pressure ends before the strain from warming passes 1.7% in the mean or 3% in one direction.

#### Stiffness

The cell was strained by ±0.6% in each of the six Voigt directions, with shears as engineering strains, and its atoms were relaxed each time. x, y and z are the Cartesian axes in which the conventional cell's unit vectors are a = (1.000, −0.003, −0.004), b = (−0.350, 0.937, 0.002), c = (−0.269, −0.393, 0.879). Stresses are in GPa, and positive in tension.

| Strain | xx | yy | zz | yz | xz | xy | Energy (meV/atom) | Largest shift (Å) |
| --- | --- | --- | --- | --- | --- | --- | --- | --- |
| +xx | 0.179 | 0.080 | 0.077 | −0.003 | 0.007 | 0.004 | 0.092 | 0.034 |
| −xx | −0.186 | −0.084 | −0.081 | 0.003 | −0.007 | −0.004 | 0.094 | 0.039 |
| +yy | 0.080 | 0.149 | 0.060 | 0.000 | 0.000 | −0.001 | 0.077 | 0.025 |
| −yy | −0.084 | −0.154 | −0.062 | 0.000 | 0.000 | 0.001 | 0.078 | 0.024 |
| +zz | 0.078 | 0.059 | 0.151 | −0.005 | 0.009 | 0.000 | 0.076 | 0.061 |
| −zz | −0.082 | −0.063 | −0.163 | 0.005 | −0.010 | 0.001 | 0.081 | 0.049 |
| +yz | −0.004 | −0.001 | −0.005 | 0.041 | 0.002 | 0.004 | 0.021 | 0.012 |
| −yz | 0.002 | 0.000 | 0.005 | −0.041 | −0.002 | −0.004 | 0.021 | 0.012 |
| +xz | 0.006 | 0.000 | 0.009 | 0.002 | 0.053 | −0.004 | 0.027 | 0.010 |
| −xz | −0.007 | 0.000 | −0.010 | −0.002 | −0.053 | 0.004 | 0.027 | 0.010 |
| +xy | 0.003 | −0.002 | −0.001 | 0.004 | −0.004 | 0.042 | 0.019 | 0.023 |
| −xy | −0.004 | 0.001 | 0.000 | −0.004 | 0.004 | −0.042 | 0.021 | 0.019 |

Each column of the stiffness is the difference between two such stresses over 0.012. So C₁₁ = (0.179 − (−0.186))/0.012 = 30.3 GPa. Making the matrix symmetric and giving it the relaxed structure's symmetry changes no entry by more than 0.1 GPa.

| C (GPa) | xx | yy | zz | yz | xz | xy |
| --- | --- | --- | --- | --- | --- | --- |
| xx | 30.3 | 13.7 | 13.3 | −0.5 | 1.1 | 0.6 |
| yy | 13.7 | 25.3 | 10.2 | −0.1 | 0.0 | −0.2 |
| zz | 13.3 | 10.2 | 26.1 | −0.8 | 1.6 | −0.1 |
| yz | −0.5 | −0.1 | −0.8 | 6.8 | 0.4 | 0.7 |
| xz | 1.1 | 0.0 | 1.6 | 0.4 | 8.9 | −0.6 |
| xy | 0.6 | −0.2 | −0.1 | 0.7 | −0.6 | 6.9 |

Its least eigenvalue is 5.9 GPa, so it resists every strain. Its inverse is the compliance S, and one over the sum of S's upper left nine entries is the static bulk modulus under even pressure, 16.9 GPa.

#### Grüneisen parameters

The force constants were calculated again in each of the twelve strained cells. A mode with eigenvector e and angular frequency ω then has γᵢ = −⟨e|∂D/∂εᵢ|e⟩/(2ω²) = −∂ln ω/∂εᵢ, where D is the dynamical matrix, and its volume parameter is the mean of γ along x, y and z. The optical modes at Γ are these. Modes within 0.005 THz share their mean. No separate long-range electric term is added to the phonons, so the splitting of longitudinal from transverse optical modes is missing at Γ and rough near it.

| Mode | THz | Mostly | γ xx | γ yy | γ zz | γ volume |
| --- | --- | --- | --- | --- | --- | --- |
| 4 | 0.49 | Hg 47% | 0.45 | −0.22 | 3.70 | 1.31 |
| 5 | 0.50 | Hg 64% | 2.90 | 0.74 | 3.27 | 2.30 |
| 6 | 0.64 | Br 35% | 0.19 | −1.42 | −1.66 | −0.96 |
| 7 | 0.65 | Hg 51% | −1.20 | −0.71 | −3.06 | −1.65 |
| 8 | 0.70 | Hg 54% | 1.21 | 1.78 | 0.11 | 1.03 |
| 9 | 0.71 | Hg 45% | 0.57 | 0.81 | 0.35 | 0.57 |
| 10 | 0.74 | Hg 41% | −0.09 | 0.44 | −0.22 | 0.04 |
| 11 | 0.76 | Br 45% | 0.69 | 0.45 | 0.20 | 0.45 |
| 12 | 0.78 | Br 39% | 1.45 | 0.43 | −0.54 | 0.44 |
| 13 | 0.80 | Hg 39% | 1.06 | 0.44 | 0.15 | 0.55 |
| 14 | 0.81 | Hg 45% | 0.67 | 1.19 | 0.06 | 0.64 |
| 15 | 0.84 | Br 63% | 1.61 | 0.73 | 0.27 | 0.87 |
| 16 | 0.86 | Hg 41% | 0.30 | 1.17 | 0.04 | 0.50 |
| 17 | 0.87 | Br 47% | 0.40 | 1.10 | −0.11 | 0.46 |
| 18 | 0.88 | Br 48% | 1.05 | 0.77 | 0.97 | 0.93 |
| 19 | 0.91 | Br 57% | 0.83 | 0.99 | 0.94 | 0.92 |
| 20 | 0.92 | Br 50% | 0.71 | 1.16 | 0.17 | 0.68 |
| 21 | 0.95 | Br 57% | 0.55 | 0.30 | 1.07 | 0.64 |
| 22 | 0.97 | Br 49% | 1.16 | 1.22 | 0.99 | 1.12 |
| 23 | 0.99 | Br 44% | 0.47 | 0.01 | 0.88 | 0.45 |
| 24 | 1.02 | Br 44% | 1.00 | 1.66 | 1.20 | 1.28 |
| 25 | 1.03 | Br 49% | 0.85 | 0.86 | −0.46 | 0.42 |
| 26 | 1.07 | Br 47% | 1.27 | 1.31 | 1.10 | 1.23 |
| 27 | 1.09 | Br 61% | 0.49 | 1.23 | 0.94 | 0.89 |
| 28 | 1.10 | Br 48% | 0.42 | 0.42 | 0.39 | 0.41 |
| 29 | 1.12 | Br 57% | 0.25 | 0.54 | 0.48 | 0.42 |
| 30 | 1.13 | Br 59% | −0.18 | 0.87 | 0.87 | 0.52 |
| 31 | 1.15 | Br 48% | 0.76 | 0.68 | 0.97 | 0.80 |
| 32 | 1.17 | Br 55% | 0.35 | 0.88 | 1.46 | 0.90 |
| 33 | 1.19 | Br 53% | 1.20 | 1.16 | 1.37 | 1.24 |
| 34 | 1.20 | Br 67% | 0.38 | 1.38 | 0.63 | 0.79 |
| 35 | 1.23 | Br 50% | 0.23 | 0.64 | 1.24 | 0.70 |
| 36 | 1.24 | Br 52% | 0.70 | 0.63 | 1.04 | 0.79 |
| 37 | 1.25 | Br 50% | 0.83 | 0.56 | 1.07 | 0.82 |
| 38 | 1.28 | Br 58% | 1.06 | 0.83 | 0.18 | 0.69 |
| 39 | 1.30 | Br 65% | 1.08 | 1.30 | 0.90 | 1.09 |
| 40 | 1.33 | Br 69% | 1.67 | 1.14 | 1.07 | 1.29 |
| 41 | 1.34 | Br 53% | 0.92 | 1.22 | 1.94 | 1.36 |
| 42 | 1.35 | Br 46% | 0.98 | 0.96 | 1.29 | 1.08 |
| 43 | 1.35 | Br 51% | 1.08 | 0.63 | 0.41 | 0.71 |
| 44 | 1.37 | Br 69% | 0.63 | 0.65 | 1.45 | 0.91 |
| 45 | 1.42 | Br 61% | 1.04 | 0.92 | 1.40 | 1.12 |
| 46 | 1.42 | Br 50% | 1.04 | 0.92 | 1.40 | 1.12 |
| 47 | 1.44 | Br 57% | 1.44 | 1.43 | 1.59 | 1.48 |
| 48 | 1.46 | Br 73% | 1.29 | 2.04 | 0.79 | 1.37 |
| 49 | 1.47 | Br 68% | 0.88 | 1.06 | 0.89 | 0.94 |
| 50 | 1.50 | Br 59% | 1.25 | 0.96 | 1.85 | 1.36 |
| 51 | 1.55 | Br 62% | 0.95 | 1.41 | 1.28 | 1.21 |
| 52 | 1.55 | Br 61% | 0.74 | 1.03 | 1.26 | 1.01 |
| 53 | 1.59 | Br 67% | 0.90 | 1.14 | 0.53 | 0.86 |
| 54 | 1.59 | Br 56% | 1.04 | 0.98 | 0.81 | 0.95 |
| 55 | 1.65 | Br 62% | 0.75 | 1.18 | 1.23 | 1.05 |
| 56 | 1.67 | Br 68% | 1.63 | 1.34 | 1.24 | 1.40 |
| 57 | 1.71 | Br 60% | 1.18 | 1.08 | 0.65 | 0.97 |
| 58 | 1.72 | Br 68% | 1.44 | 1.37 | 2.08 | 1.63 |
| 59 | 1.74 | Br 67% | 1.39 | 1.18 | 1.87 | 1.48 |
| 60 | 1.77 | Br 62% | 1.49 | 1.39 | 1.63 | 1.50 |
| 61 | 1.79 | Br 60% | 1.26 | 1.42 | 2.20 | 1.63 |
| 62 | 1.82 | Br 63% | 1.01 | 1.42 | 2.26 | 1.56 |
| 63 | 1.88 | Br 66% | 1.47 | 1.71 | 1.12 | 1.43 |
| 64 | 1.90 | Br 70% | 1.35 | 1.25 | 1.20 | 1.27 |
| 65 | 1.95 | Br 71% | 1.29 | 1.38 | 1.70 | 1.45 |
| 66 | 1.97 | Br 76% | 0.85 | 1.38 | 0.99 | 1.07 |
| 67 | 1.99 | Br 69% | 1.10 | 1.34 | 1.17 | 1.20 |
| 68 | 2.01 | Br 75% | 0.95 | 1.42 | 0.54 | 0.97 |
| 69 | 2.04 | Br 81% | 1.28 | 1.73 | 1.55 | 1.52 |
| 70 | 2.05 | Br 73% | 1.22 | 1.19 | 0.87 | 1.09 |
| 71 | 2.08 | Br 77% | 1.36 | 1.21 | 1.26 | 1.28 |
| 72 | 2.13 | Br 80% | 1.64 | 1.82 | 1.42 | 1.63 |
| 73 | 2.13 | Br 82% | 1.50 | 1.19 | 1.17 | 1.29 |
| 74 | 2.14 | Br 66% | 1.65 | 1.40 | 0.71 | 1.26 |
| 75 | 2.17 | Br 76% | 1.77 | 2.42 | 1.74 | 1.98 |
| 76 | 2.21 | Br 80% | 1.58 | 2.13 | 1.92 | 1.88 |
| 77 | 2.22 | Br 83% | 1.39 | 2.14 | 2.57 | 2.04 |
| 78 | 2.29 | Br 73% | 1.19 | 1.47 | 1.00 | 1.22 |
| 79 | 2.33 | Br 80% | 1.47 | 2.15 | 2.11 | 1.91 |
| 80 | 2.33 | Br 82% | 1.47 | 2.15 | 2.11 | 1.91 |
| 81 | 2.37 | Br 83% | 1.62 | 1.32 | 1.80 | 1.58 |
| 82 | 2.42 | Br 79% | 1.77 | 1.00 | 0.93 | 1.23 |
| 83 | 2.43 | Br 77% | 1.38 | 1.29 | 0.64 | 1.11 |
| 84 | 2.50 | Br 85% | 1.28 | 1.69 | 1.44 | 1.47 |
| 85 | 2.54 | Br 75% | 1.34 | 1.26 | 1.54 | 1.38 |
| 86 | 2.57 | Br 78% | 1.29 | 1.35 | 1.34 | 1.33 |
| 87 | 2.57 | Br 81% | 1.29 | 0.92 | 1.15 | 1.12 |
| 88 | 2.65 | Br 83% | 1.14 | 1.06 | 0.96 | 1.05 |
| 89 | 2.66 | Br 86% | 1.20 | 1.58 | 1.25 | 1.34 |
| 90 | 2.74 | Br 83% | 1.37 | 0.98 | 1.38 | 1.24 |
| 91 | 2.80 | Br 75% | 1.54 | 1.01 | 1.13 | 1.23 |
| 92 | 2.81 | Br 78% | 1.54 | 1.01 | 1.13 | 1.23 |
| 93 | 2.87 | Br 78% | 1.70 | 1.24 | 0.91 | 1.28 |
| 94 | 2.92 | Br 76% | 1.31 | 0.91 | 0.84 | 1.02 |
| 95 | 3.00 | Br 81% | 1.18 | 1.50 | 1.94 | 1.54 |
| 96 | 3.05 | Br 76% | 1.30 | 0.88 | 1.00 | 1.06 |
| 97 | 3.08 | Br 66% | 1.23 | 1.31 | 1.73 | 1.42 |
| 98 | 3.11 | Br 63% | 0.91 | 1.29 | 1.72 | 1.31 |
| 99 | 3.15 | Br 46% | 0.86 | 0.96 | 1.76 | 1.19 |
| 100 | 3.19 | Br 66% | 0.73 | 1.05 | 1.13 | 0.97 |
| 101 | 3.22 | Br 64% | 0.95 | 1.11 | 1.16 | 1.08 |
| 102 | 3.28 | Br 54% | 0.76 | 0.97 | 0.94 | 0.89 |
| 103 | 3.36 | Br 62% | 0.87 | 0.88 | 1.38 | 1.04 |
| 104 | 3.39 | Br 60% | 0.92 | 1.03 | 1.58 | 1.18 |
| 105 | 3.40 | Br 74% | 0.92 | 1.03 | 1.58 | 1.18 |
| 106 | 3.43 | Br 70% | 0.93 | 1.21 | 1.44 | 1.19 |
| 107 | 3.46 | Br 65% | 1.15 | 0.88 | 1.32 | 1.12 |
| 108 | 3.51 | Br 80% | 1.14 | 1.19 | 1.24 | 1.19 |
| 109 | 3.56 | Br 71% | 1.53 | 1.10 | 1.34 | 1.32 |
| 110 | 3.60 | Br 61% | 1.14 | 2.11 | 1.39 | 1.55 |
| 111 | 3.66 | Br 55% | 1.38 | 1.95 | 1.38 | 1.57 |
| 112 | 3.69 | Na 49% | 1.18 | 1.96 | 1.34 | 1.49 |
| 113 | 3.74 | Br 57% | 1.12 | 1.47 | 1.21 | 1.27 |
| 114 | 3.77 | Br 67% | 0.83 | 1.18 | 1.41 | 1.14 |
| 115 | 3.82 | Br 62% | 1.23 | 1.13 | 1.40 | 1.26 |
| 116 | 3.84 | Na 53% | −0.11 | 2.01 | 0.91 | 0.94 |
| 117 | 3.89 | Br 58% | 1.41 | 1.25 | 0.78 | 1.15 |
| 118 | 3.96 | Br 66% | 1.54 | 1.17 | 0.93 | 1.21 |
| 119 | 4.02 | Br 59% | 0.94 | 1.27 | 1.25 | 1.16 |
| 120 | 4.05 | Na 50% | 1.30 | 1.70 | 1.63 | 1.55 |
| 121 | 4.10 | Br 62% | 1.25 | 0.99 | 1.19 | 1.14 |
| 122 | 4.18 | Br 63% | 1.06 | 1.69 | 1.27 | 1.34 |
| 123 | 4.19 | Br 65% | 1.38 | 0.74 | 0.95 | 1.02 |
| 124 | 4.22 | Br 49% | 1.26 | 1.11 | 1.82 | 1.40 |
| 125 | 4.24 | Br 55% | 0.92 | 1.47 | 1.30 | 1.23 |
| 126 | 4.31 | Na 49% | 0.91 | 1.22 | 1.14 | 1.09 |
| 127 | 4.34 | Br 54% | 0.84 | 0.95 | 1.23 | 1.00 |
| 128 | 4.36 | Br 55% | 0.89 | 0.94 | 1.20 | 1.01 |
| 129 | 4.41 | Br 47% | 1.42 | 1.38 | 1.44 | 1.41 |
| 130 | 4.43 | Br 54% | 0.74 | 1.20 | 1.01 | 0.99 |
| 131 | 4.46 | Br 54% | 1.05 | 1.19 | 1.26 | 1.16 |
| 132 | 4.53 | Br 65% | 0.45 | 0.55 | 0.79 | 0.60 |
| 133 | 4.54 | Br 47% | 1.08 | 0.93 | 1.35 | 1.12 |
| 134 | 4.56 | Br 57% | 0.65 | 0.98 | 0.87 | 0.83 |
| 135 | 4.60 | Br 74% | 0.97 | 0.46 | 0.58 | 0.67 |
| 136 | 4.64 | Br 56% | 1.24 | 0.79 | 0.71 | 0.91 |
| 137 | 4.66 | Na 59% | 1.11 | 1.78 | 1.98 | 1.62 |
| 138 | 4.76 | Na 57% | 1.06 | 1.78 | 1.63 | 1.49 |
| 139 | 4.77 | Br 49% | 0.95 | 1.11 | 1.10 | 1.06 |
| 140 | 4.81 | Br 47% | 0.73 | 1.42 | 1.09 | 1.08 |
| 141 | 4.82 | Br 51% | 0.73 | 1.14 | 0.77 | 0.88 |
| 142 | 4.84 | Na 64% | 1.64 | 1.41 | 1.35 | 1.47 |
| 143 | 4.90 | Br 59% | 0.69 | 0.91 | 0.81 | 0.80 |
| 144 | 4.96 | Br 56% | 1.31 | 1.32 | 0.93 | 1.19 |
| 145 | 4.97 | Br 69% | 0.81 | 0.69 | 0.24 | 0.58 |
| 146 | 5.00 | Br 57% | 1.43 | 0.89 | 0.90 | 1.07 |
| 147 | 5.03 | Br 57% | 0.88 | 0.94 | 1.12 | 0.98 |
| 148 | 5.07 | Br 50% | 1.58 | 0.97 | 0.65 | 1.07 |
| 149 | 5.11 | Na 55% | 2.40 | 1.05 | 0.25 | 1.23 |
| 150 | 5.12 | Br 53% | 1.45 | 0.76 | 0.57 | 0.93 |
| 151 | 5.18 | Br 61% | 0.99 | 0.72 | 0.70 | 0.80 |
| 152 | 5.20 | Br 49% | 1.51 | 1.01 | 0.79 | 1.10 |
| 153 | 5.22 | Br 63% | 1.25 | 1.01 | 1.02 | 1.09 |
| 154 | 5.24 | Br 44% | 1.07 | 1.03 | 1.23 | 1.11 |
| 155 | 5.30 | Na 46% | 2.19 | 0.94 | 0.34 | 1.15 |
| 156 | 5.33 | Br 47% | 1.19 | 0.79 | 0.96 | 0.98 |
| 157 | 5.36 | Na 49% | 1.97 | 0.90 | 0.63 | 1.17 |
| 158 | 5.38 | Br 55% | 1.18 | 0.92 | −0.03 | 0.69 |
| 159 | 5.43 | Br 60% | 0.86 | 0.93 | 0.72 | 0.84 |
| 160 | 5.49 | Br 57% | 1.15 | 0.88 | 0.68 | 0.90 |
| 161 | 5.53 | Br 58% | 1.23 | 0.77 | 0.63 | 0.88 |
| 162 | 5.57 | Br 55% | 1.35 | 0.81 | 0.86 | 1.01 |
| 163 | 5.61 | Br 47% | 1.68 | 1.00 | 0.89 | 1.19 |
| 164 | 5.63 | Br 42% | 1.25 | 0.33 | 0.84 | 0.80 |
| 165 | 5.67 | Br 60% | 1.39 | 0.37 | 0.53 | 0.76 |
| 166 | 5.76 | Br 51% | 1.54 | 0.53 | 0.35 | 0.81 |
| 167 | 5.78 | Br 45% | 1.13 | 0.26 | 0.67 | 0.69 |
| 168 | 5.80 | Na 43% | 2.01 | 0.47 | 0.65 | 1.05 |
| 169 | 5.84 | Br 66% | 1.01 | 0.26 | 0.49 | 0.59 |
| 170 | 5.91 | Br 46% | 0.99 | 0.09 | 0.48 | 0.52 |
| 171 | 5.96 | Br 43% | 1.42 | 0.29 | 0.74 | 0.81 |
| 172 | 6.08 | Br 70% | 0.68 | 0.22 | 0.35 | 0.42 |
| 173 | 6.08 | Br 56% | 0.68 | 0.22 | 0.35 | 0.42 |
| 174 | 6.12 | Br 45% | 1.38 | 0.45 | 0.22 | 0.68 |
| 175 | 6.15 | Br 51% | 1.23 | 0.38 | −0.18 | 0.48 |
| 176 | 6.21 | Br 41% | 1.01 | 0.30 | 0.10 | 0.47 |
| 177 | 6.22 | Br 52% | 0.89 | 0.27 | 0.34 | 0.50 |
| 178 | 6.27 | Br 48% | 0.65 | 0.05 | −0.74 | −0.02 |
| 179 | 6.34 | Cu 44% | 1.52 | 0.84 | 0.17 | 0.84 |
| 180 | 6.43 | Br 42% | 0.65 | 0.14 | −0.16 | 0.21 |
| 181 | 6.46 | Br 44% | 0.62 | 0.25 | −0.34 | 0.18 |
| 182 | 6.54 | Ca 58% | 1.46 | 0.86 | 0.38 | 0.90 |
| 183 | 6.62 | Ca 56% | 0.54 | 0.69 | 0.62 | 0.62 |
| 184 | 7.42 | Pd 62% | 0.25 | 0.26 | 0.44 | 0.32 |
| 185 | 7.44 | Pd 49% | 0.63 | 0.16 | 0.15 | 0.31 |
| 186 | 7.49 | Br 52% | 0.22 | 0.01 | 0.25 | 0.16 |
| 187 | 7.60 | Pd 59% | −0.03 | −0.01 | 0.25 | 0.07 |
| 188 | 7.72 | Pd 61% | 0.34 | 0.16 | 0.12 | 0.21 |
| 189 | 8.00 | Br 58% | −0.26 | −0.22 | 0.41 | −0.02 |

Over the whole mesh, with the branches numbered by frequency at each wave vector:

| Branch | Range (THz) | Mean γ | Its standard deviation | Heat capacity at 300 K (k) | Mostly |
| --- | --- | --- | --- | --- | --- |
| 1 | 0.06 to 0.45 | 1.72 | 0.82 | 0.986 | Br 40% |
| 2 | 0.11 to 0.54 | 1.70 | 0.95 | 1.000 | Br 41% |
| 3 | 0.22 to 0.58 | 1.78 | 1.14 | 0.999 | Hg 42% |
| 4 | 0.47 to 0.60 | 0.84 | 0.73 | 0.999 | Hg 41% |
| 5 | 0.49 to 0.62 | 0.27 | 0.86 | 0.999 | Hg 41% |
| 6 | 0.56 to 0.66 | −0.09 | 0.75 | 0.999 | Hg 40% |
| 7 | 0.62 to 0.68 | 0.13 | 0.66 | 0.999 | Hg 41% |
| 8 | 0.65 to 0.70 | 0.51 | 0.45 | 0.999 | Hg 43% |
| 9 | 0.68 to 0.74 | 0.57 | 0.36 | 0.999 | Hg 44% |
| 10 | 0.71 to 0.76 | 0.70 | 0.35 | 0.999 | Hg 46% |
| 11 | 0.73 to 0.78 | 0.75 | 0.33 | 0.999 | Hg 43% |
| 12 | 0.75 to 0.80 | 0.76 | 0.29 | 0.999 | Hg 41% |
| 13 | 0.77 to 0.82 | 0.74 | 0.29 | 0.999 | Hg 40% |
| 14 | 0.79 to 0.83 | 0.77 | 0.26 | 0.999 | Br 41% |
| 15 | 0.82 to 0.86 | 0.75 | 0.30 | 0.999 | Br 44% |
| 16 | 0.84 to 0.88 | 0.64 | 0.35 | 0.998 | Br 46% |
| 17 | 0.86 to 0.89 | 0.61 | 0.30 | 0.998 | Br 49% |
| 18 | 0.88 to 0.92 | 0.64 | 0.28 | 0.998 | Br 50% |
| 19 | 0.90 to 0.94 | 0.65 | 0.29 | 0.998 | Br 50% |
| 20 | 0.91 to 0.96 | 0.76 | 0.26 | 0.998 | Br 51% |
| 21 | 0.93 to 0.97 | 0.74 | 0.22 | 0.998 | Br 52% |
| 22 | 0.94 to 0.99 | 0.73 | 0.28 | 0.998 | Br 51% |
| 23 | 0.96 to 1.01 | 0.76 | 0.25 | 0.998 | Br 53% |
| 24 | 0.98 to 1.03 | 0.84 | 0.25 | 0.998 | Br 54% |
| 25 | 1.01 to 1.05 | 0.79 | 0.28 | 0.998 | Br 53% |
| 26 | 1.04 to 1.08 | 0.80 | 0.28 | 0.998 | Br 56% |
| 27 | 1.06 to 1.09 | 0.80 | 0.26 | 0.998 | Br 56% |
| 28 | 1.08 to 1.11 | 0.84 | 0.28 | 0.997 | Br 54% |
| 29 | 1.09 to 1.13 | 0.86 | 0.25 | 0.997 | Br 55% |
| 30 | 1.11 to 1.14 | 0.85 | 0.22 | 0.997 | Br 56% |
| 31 | 1.13 to 1.16 | 0.87 | 0.23 | 0.997 | Br 56% |
| 32 | 1.14 to 1.18 | 0.91 | 0.24 | 0.997 | Br 55% |
| 33 | 1.16 to 1.19 | 0.93 | 0.24 | 0.997 | Br 56% |
| 34 | 1.18 to 1.21 | 0.97 | 0.20 | 0.997 | Br 57% |
| 35 | 1.19 to 1.23 | 0.98 | 0.21 | 0.997 | Br 56% |
| 36 | 1.21 to 1.25 | 0.90 | 0.22 | 0.997 | Br 53% |
| 37 | 1.23 to 1.27 | 0.94 | 0.22 | 0.997 | Br 53% |
| 38 | 1.26 to 1.29 | 0.92 | 0.18 | 0.997 | Br 52% |
| 39 | 1.27 to 1.31 | 0.93 | 0.16 | 0.996 | Br 54% |
| 40 | 1.29 to 1.32 | 0.94 | 0.18 | 0.996 | Br 53% |
| 41 | 1.31 to 1.34 | 0.94 | 0.17 | 0.996 | Br 54% |
| 42 | 1.33 to 1.36 | 1.00 | 0.17 | 0.996 | Br 53% |
| 43 | 1.34 to 1.38 | 1.01 | 0.15 | 0.996 | Br 53% |
| 44 | 1.35 to 1.41 | 0.95 | 0.16 | 0.996 | Br 57% |
| 45 | 1.39 to 1.43 | 1.00 | 0.17 | 0.996 | Br 58% |
| 46 | 1.41 to 1.46 | 1.06 | 0.18 | 0.996 | Br 60% |
| 47 | 1.43 to 1.49 | 1.11 | 0.14 | 0.995 | Br 60% |
| 48 | 1.45 to 1.51 | 1.09 | 0.19 | 0.995 | Br 61% |
| 49 | 1.48 to 1.52 | 1.09 | 0.14 | 0.995 | Br 61% |
| 50 | 1.50 to 1.55 | 1.17 | 0.15 | 0.995 | Br 63% |
| 51 | 1.52 to 1.58 | 1.19 | 0.18 | 0.995 | Br 64% |
| 52 | 1.55 to 1.60 | 1.15 | 0.17 | 0.995 | Br 65% |
| 53 | 1.57 to 1.62 | 1.12 | 0.17 | 0.995 | Br 63% |
| 54 | 1.59 to 1.65 | 1.17 | 0.21 | 0.994 | Br 63% |
| 55 | 1.62 to 1.67 | 1.19 | 0.19 | 0.994 | Br 64% |
| 56 | 1.66 to 1.70 | 1.15 | 0.19 | 0.994 | Br 64% |
| 57 | 1.68 to 1.72 | 1.22 | 0.15 | 0.994 | Br 63% |
| 58 | 1.71 to 1.76 | 1.29 | 0.18 | 0.994 | Br 66% |
| 59 | 1.74 to 1.78 | 1.33 | 0.17 | 0.993 | Br 65% |
| 60 | 1.77 to 1.82 | 1.33 | 0.20 | 0.993 | Br 66% |
| 61 | 1.79 to 1.84 | 1.39 | 0.22 | 0.993 | Br 65% |
| 62 | 1.82 to 1.87 | 1.32 | 0.19 | 0.993 | Br 67% |
| 63 | 1.85 to 1.91 | 1.20 | 0.15 | 0.993 | Br 70% |
| 64 | 1.87 to 1.93 | 1.17 | 0.16 | 0.992 | Br 70% |
| 65 | 1.90 to 1.96 | 1.19 | 0.15 | 0.992 | Br 71% |
| 66 | 1.93 to 1.98 | 1.32 | 0.15 | 0.992 | Br 72% |
| 67 | 1.95 to 2.01 | 1.38 | 0.12 | 0.992 | Br 72% |
| 68 | 1.99 to 2.04 | 1.27 | 0.16 | 0.991 | Br 74% |
| 69 | 2.02 to 2.06 | 1.30 | 0.19 | 0.991 | Br 75% |
| 70 | 2.04 to 2.08 | 1.27 | 0.17 | 0.991 | Br 76% |
| 71 | 2.06 to 2.10 | 1.36 | 0.16 | 0.991 | Br 76% |
| 72 | 2.09 to 2.13 | 1.56 | 0.20 | 0.991 | Br 78% |
| 73 | 2.11 to 2.14 | 1.58 | 0.19 | 0.990 | Br 76% |
| 74 | 2.13 to 2.17 | 1.59 | 0.18 | 0.990 | Br 76% |
| 75 | 2.16 to 2.20 | 1.61 | 0.21 | 0.990 | Br 78% |
| 76 | 2.18 to 2.23 | 1.65 | 0.24 | 0.990 | Br 78% |
| 77 | 2.21 to 2.25 | 1.79 | 0.23 | 0.989 | Br 77% |
| 78 | 2.23 to 2.28 | 1.69 | 0.22 | 0.989 | Br 78% |
| 79 | 2.27 to 2.33 | 1.55 | 0.24 | 0.989 | Br 79% |
| 80 | 2.30 to 2.35 | 1.69 | 0.20 | 0.989 | Br 79% |
| 81 | 2.33 to 2.39 | 1.77 | 0.28 | 0.988 | Br 81% |
| 82 | 2.37 to 2.43 | 1.46 | 0.19 | 0.988 | Br 80% |
| 83 | 2.42 to 2.46 | 1.31 | 0.11 | 0.987 | Br 80% |
| 84 | 2.45 to 2.49 | 1.30 | 0.09 | 0.987 | Br 81% |
| 85 | 2.48 to 2.53 | 1.32 | 0.06 | 0.987 | Br 81% |
| 86 | 2.49 to 2.57 | 1.27 | 0.09 | 0.986 | Br 79% |
| 87 | 2.57 to 2.62 | 1.24 | 0.08 | 0.986 | Br 80% |
| 88 | 2.60 to 2.67 | 1.16 | 0.08 | 0.985 | Br 82% |
| 89 | 2.64 to 2.72 | 1.21 | 0.09 | 0.985 | Br 81% |
| 90 | 2.68 to 2.76 | 1.23 | 0.05 | 0.984 | Br 80% |
| 91 | 2.71 to 2.80 | 1.26 | 0.06 | 0.984 | Br 81% |
| 92 | 2.79 to 2.86 | 1.26 | 0.05 | 0.983 | Br 78% |
| 93 | 2.83 to 2.89 | 1.32 | 0.07 | 0.983 | Br 74% |
| 94 | 2.90 to 2.94 | 1.07 | 0.05 | 0.982 | Br 74% |
| 95 | 2.98 to 3.03 | 1.36 | 0.10 | 0.981 | Br 75% |
| 96 | 3.02 to 3.06 | 1.29 | 0.09 | 0.981 | Br 76% |
| 97 | 3.05 to 3.11 | 1.23 | 0.12 | 0.980 | Br 63% |
| 98 | 3.10 to 3.16 | 1.28 | 0.19 | 0.979 | Br 65% |
| 99 | 3.15 to 3.21 | 1.19 | 0.14 | 0.979 | Br 64% |
| 100 | 3.19 to 3.23 | 1.03 | 0.15 | 0.978 | Br 65% |
| 101 | 3.22 to 3.28 | 1.03 | 0.10 | 0.978 | Br 60% |
| 102 | 3.27 to 3.32 | 1.00 | 0.13 | 0.977 | Br 59% |
| 103 | 3.31 to 3.37 | 1.04 | 0.10 | 0.977 | Br 61% |
| 104 | 3.36 to 3.39 | 1.26 | 0.19 | 0.976 | Br 61% |
| 105 | 3.38 to 3.43 | 1.20 | 0.19 | 0.976 | Br 69% |
| 106 | 3.41 to 3.47 | 1.27 | 0.15 | 0.975 | Br 68% |
| 107 | 3.45 to 3.49 | 1.23 | 0.17 | 0.975 | Br 67% |
| 108 | 3.50 to 3.53 | 1.11 | 0.13 | 0.974 | Br 74% |
| 109 | 3.53 to 3.59 | 1.22 | 0.13 | 0.974 | Br 73% |
| 110 | 3.56 to 3.62 | 1.36 | 0.08 | 0.973 | Br 66% |
| 111 | 3.63 to 3.68 | 1.46 | 0.14 | 0.972 | Br 54% |
| 112 | 3.66 to 3.72 | 1.59 | 0.12 | 0.971 | Br 50% |
| 113 | 3.72 to 3.76 | 1.46 | 0.12 | 0.971 | Br 55% |
| 114 | 3.75 to 3.80 | 1.29 | 0.11 | 0.970 | Br 63% |
| 115 | 3.80 to 3.84 | 1.18 | 0.10 | 0.970 | Br 59% |
| 116 | 3.84 to 3.89 | 1.03 | 0.12 | 0.969 | Br 53% |
| 117 | 3.87 to 3.93 | 1.09 | 0.11 | 0.968 | Br 50% |
| 118 | 3.94 to 4.04 | 1.12 | 0.16 | 0.967 | Br 67% |
| 119 | 4.02 to 4.08 | 1.11 | 0.14 | 0.966 | Br 63% |
| 120 | 4.04 to 4.11 | 1.19 | 0.21 | 0.965 | Br 59% |
| 121 | 4.08 to 4.16 | 1.22 | 0.17 | 0.965 | Br 57% |
| 122 | 4.13 to 4.18 | 1.21 | 0.12 | 0.964 | Br 56% |
| 123 | 4.18 to 4.23 | 1.30 | 0.16 | 0.963 | Br 55% |
| 124 | 4.21 to 4.26 | 1.25 | 0.12 | 0.963 | Br 54% |
| 125 | 4.24 to 4.30 | 1.26 | 0.11 | 0.962 | Br 50% |
| 126 | 4.29 to 4.33 | 1.14 | 0.13 | 0.961 | Br 50% |
| 127 | 4.32 to 4.36 | 1.11 | 0.18 | 0.961 | Br 50% |
| 128 | 4.35 to 4.39 | 1.05 | 0.11 | 0.960 | Br 53% |
| 129 | 4.38 to 4.43 | 1.18 | 0.14 | 0.960 | Br 49% |
| 130 | 4.43 to 4.47 | 1.18 | 0.12 | 0.959 | Br 45% |
| 131 | 4.46 to 4.51 | 0.97 | 0.17 | 0.958 | Br 55% |
| 132 | 4.50 to 4.54 | 0.77 | 0.18 | 0.958 | Br 59% |
| 133 | 4.53 to 4.55 | 0.81 | 0.14 | 0.957 | Br 60% |
| 134 | 4.55 to 4.60 | 0.86 | 0.16 | 0.957 | Br 62% |
| 135 | 4.59 to 4.62 | 1.01 | 0.15 | 0.956 | Br 59% |
| 136 | 4.63 to 4.69 | 1.16 | 0.25 | 0.955 | Br 50% |
| 137 | 4.65 to 4.72 | 1.11 | 0.26 | 0.954 | Br 53% |
| 138 | 4.74 to 4.78 | 0.83 | 0.13 | 0.953 | Br 55% |
| 139 | 4.77 to 4.80 | 0.89 | 0.29 | 0.953 | Br 47% |
| 140 | 4.79 to 4.84 | 1.30 | 0.33 | 0.952 | Na 47% |
| 141 | 4.82 to 4.87 | 1.35 | 0.14 | 0.952 | Na 57% |
| 142 | 4.84 to 4.90 | 1.30 | 0.16 | 0.951 | Na 50% |
| 143 | 4.88 to 4.93 | 1.11 | 0.19 | 0.950 | Br 51% |
| 144 | 4.92 to 4.96 | 1.12 | 0.19 | 0.950 | Br 53% |
| 145 | 4.95 to 4.99 | 1.10 | 0.17 | 0.949 | Br 54% |
| 146 | 4.97 to 5.01 | 0.94 | 0.16 | 0.949 | Br 58% |
| 147 | 5.01 to 5.06 | 0.86 | 0.18 | 0.948 | Br 61% |
| 148 | 5.06 to 5.10 | 1.13 | 0.17 | 0.947 | Na 46% |
| 149 | 5.08 to 5.12 | 0.97 | 0.15 | 0.946 | Br 53% |
| 150 | 5.12 to 5.18 | 0.95 | 0.13 | 0.946 | Br 56% |
| 151 | 5.14 to 5.19 | 0.94 | 0.11 | 0.945 | Br 58% |
| 152 | 5.17 to 5.24 | 0.99 | 0.18 | 0.944 | Br 57% |
| 153 | 5.19 to 5.25 | 1.01 | 0.20 | 0.944 | Br 49% |
| 154 | 5.24 to 5.31 | 1.18 | 0.12 | 0.943 | Br 44% |
| 155 | 5.29 to 5.33 | 0.96 | 0.18 | 0.942 | Br 51% |
| 156 | 5.32 to 5.35 | 0.97 | 0.14 | 0.941 | Br 47% |
| 157 | 5.34 to 5.37 | 0.98 | 0.16 | 0.941 | Br 46% |
| 158 | 5.36 to 5.41 | 0.99 | 0.15 | 0.940 | Br 44% |
| 159 | 5.43 to 5.45 | 0.77 | 0.04 | 0.939 | Br 62% |
| 160 | 5.46 to 5.51 | 0.98 | 0.07 | 0.938 | Br 57% |
| 161 | 5.52 to 5.54 | 0.83 | 0.13 | 0.937 | Br 62% |
| 162 | 5.54 to 5.58 | 1.08 | 0.12 | 0.937 | Br 49% |
| 163 | 5.58 to 5.61 | 1.09 | 0.08 | 0.936 | Br 49% |
| 164 | 5.64 to 5.67 | 0.78 | 0.05 | 0.935 | Br 56% |
| 165 | 5.67 to 5.71 | 0.86 | 0.11 | 0.934 | Br 44% |
| 166 | 5.72 to 5.77 | 0.84 | 0.16 | 0.933 | Br 44% |
| 167 | 5.76 to 5.81 | 0.65 | 0.10 | 0.932 | Br 55% |
| 168 | 5.80 to 5.85 | 0.75 | 0.08 | 0.931 | Br 50% |
| 169 | 5.84 to 5.89 | 0.79 | 0.07 | 0.930 | Br 51% |
| 170 | 5.91 to 5.95 | 0.68 | 0.07 | 0.928 | Br 48% |
| 171 | 5.95 to 5.96 | 0.75 | 0.07 | 0.928 | Br 39% |
| 172 | 6.06 to 6.09 | 0.46 | 0.08 | 0.925 | Br 60% |
| 173 | 6.08 to 6.12 | 0.43 | 0.14 | 0.924 | Br 66% |
| 174 | 6.11 to 6.16 | 0.63 | 0.07 | 0.924 | Br 49% |
| 175 | 6.14 to 6.18 | 0.52 | 0.09 | 0.923 | Br 48% |
| 176 | 6.17 to 6.21 | 0.52 | 0.12 | 0.922 | Br 48% |
| 177 | 6.22 to 6.25 | 0.56 | 0.09 | 0.921 | Br 48% |
| 178 | 6.27 to 6.31 | −0.13 | 0.10 | 0.920 | Br 47% |
| 179 | 6.34 to 6.39 | 0.74 | 0.11 | 0.918 | Br 44% |
| 180 | 6.41 to 6.44 | 0.29 | 0.07 | 0.916 | Br 39% |
| 181 | 6.44 to 6.47 | 0.18 | 0.03 | 0.916 | Br 45% |
| 182 | 6.55 to 6.62 | 0.76 | 0.06 | 0.912 | Ca 56% |
| 183 | 6.61 to 6.73 | 0.72 | 0.04 | 0.911 | Ca 56% |
| 184 | 7.42 to 7.44 | 0.30 | 0.01 | 0.890 | Pd 59% |
| 185 | 7.44 to 7.45 | 0.30 | 0.02 | 0.890 | Pd 46% |
| 186 | 7.48 to 7.51 | 0.18 | 0.02 | 0.888 | Br 50% |
| 187 | 7.60 to 7.61 | 0.07 | 0.00 | 0.885 | Pd 57% |
| 188 | 7.72 to 7.74 | 0.20 | 0.00 | 0.882 | Pd 60% |
| 189 | 8.00 to 8.02 | −0.02 | 0.00 | 0.874 | Br 58% |

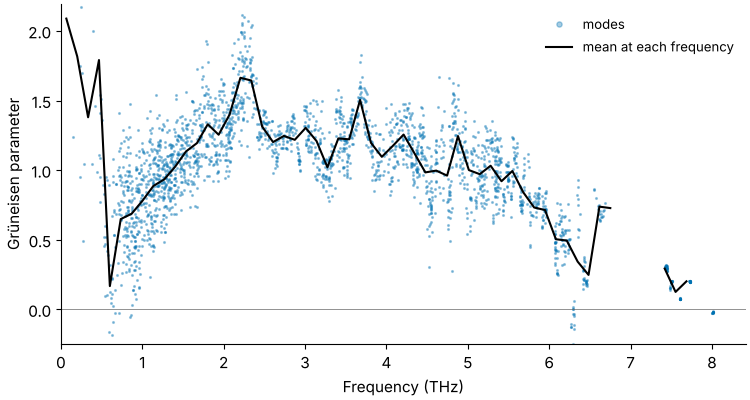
The volume Grüneisen parameters of 2,500 modes of S11 picked at random from the mesh, of which 29 lie outside the plot. A positive one softens as the crystal swells. Modes with a negative one hold 1.9% of the heat capacity at 300 K.

#### Expansion to first order

Warming at a fixed cell builds up a thermal pressure, positive in compression, whose slope with temperature is Σ c·γᵢ/V over the modes, where c is a mode's heat capacity. Letting the cell yield turns that into α = S·Σ c·γ/V. At 300 K, Cv = 2.9113 k per atom and V = 27.356 Å³ per atom, so Cv/V = 1.4693 MPa/K.

| Direction | γ, weighted by heat capacity | Thermal pressure's slope (MPa/K) | α (10⁻⁶/K) |
| --- | --- | --- | --- |
| xx | 1.058 | 1.555 | 22.62 |
| yy | 1.029 | 1.512 | 35.74 |
| zz | 0.971 | 1.427 | 29.40 |
| yz | 0.057 | 0.083 | 18.70 |
| xz | 0.096 | 0.141 | 6.15 |
| xy | −0.045 | −0.066 | −11.46 |

The first three add up to a volume coefficient of 87.8×10⁻⁶/K, and the shears are engineering strains. The tensor's principal values are 16.7, 28.2, 42.9×10⁻⁶/K. Zero-point motion alone swells the static cell by 0.64% in volume. The heat capacity at constant pressure adds T·V·α·C·α, which is 0.0799 k per atom at 300 K.

| T (K) | γ = αBV/Cv | α along a (10⁻⁶/K) | along b | along c | α volume | Volume over the static one (%) | Cp (J/(K mol of atoms)) |
| --- | --- | --- | --- | --- | --- | --- | --- |
| 30 | 1.015 | 4.81 | 14.58 | 5.28 | 30.11 | 0.679 | 8.257 |
| 40 | 1.051 | 6.90 | 19.53 | 8.04 | 41.07 | 0.714 | 10.881 |
| 50 | 1.063 | 9.01 | 23.49 | 10.43 | 50.13 | 0.760 | 13.149 |
| 75 | 1.055 | 13.63 | 29.83 | 14.62 | 65.55 | 0.907 | 17.367 |
| 100 | 1.041 | 16.77 | 33.09 | 16.98 | 74.09 | 1.082 | 19.952 |
| 125 | 1.030 | 18.76 | 34.88 | 18.34 | 79.00 | 1.274 | 21.546 |
| 150 | 1.023 | 20.04 | 35.94 | 19.17 | 82.00 | 1.476 | 22.575 |
| 200 | 1.015 | 21.48 | 37.07 | 20.07 | 85.25 | 1.895 | 23.775 |
| 250 | 1.010 | 22.21 | 37.62 | 20.51 | 86.86 | 2.325 | 24.441 |
| 300 | 1.008 | 22.63 | 37.93 | 20.76 | 87.76 | 2.762 | 24.870 |
| 350 | 1.006 | 22.88 | 38.11 | 20.92 | 88.32 | 3.203 | 25.180 |
| 400 | 1.005 | 23.05 | 38.24 | 21.02 | 88.68 | 3.645 | 25.425 |
| 450 | 1.005 | 23.17 | 38.32 | 21.09 | 88.93 | 4.089 | 25.630 |
| 500 | 1.004 | 23.26 | 38.38 | 21.14 | 89.12 | 4.534 | 25.811 |
| 600 | 1.004 | 23.37 | 38.46 | 21.20 | 89.35 | 5.427 | 26.129 |

Under 30 K the mesh is too coarse for the few modes that count. By 700 K the strain from warming has passed 1.7% in the mean or 3% in one direction, and a theory of first order gives no value.

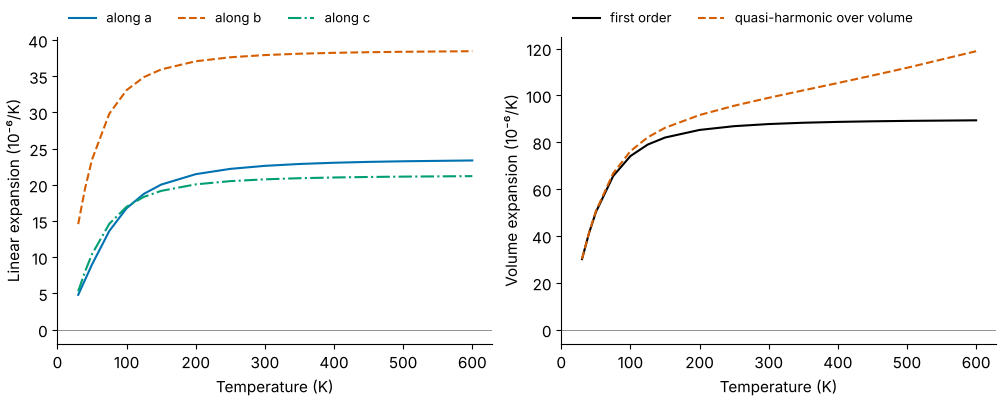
The coefficients of thermal expansion of S11, along the conventional cell's axes to first order (left) and of its volume (right). The first-order curves end before the strain from warming passes 1.7% in the mean or 3% in one direction. The quasi-harmonic curve ends where its least free energy leaves the volumes in the fit, or at 1,000 K.

#### The quasi-harmonic approximation over volume

At each of these volumes the cell's shape and the atoms were relaxed in the static potential, and the phonons were calculated again. Energies are in meV per atom, the static one being measured from the static minimum.

| Change (%) | Volume (Å³/atom) | Static energy | Static pressure (GPa) | Lowest mode (THz) | Mean (THz) | Phonons' free energy at 0 K | 300 K | 600 K | 900 K | In the fit |
| --- | --- | --- | --- | --- | --- | --- | --- | --- | --- | --- |
| −3.5 | 26.398 | 1.92 | 0.666 | 0.05 | 3.357 | 20.83 | −64.51 | −238.40 | −452.45 | no |
| −2.0 | 26.808 | 0.61 | 0.364 | 0.06 | 3.311 | 20.54 | −65.40 | −240.14 | −455.05 | yes |
| −1.0 | 27.082 | 0.15 | 0.175 | 0.06 | 3.279 | 20.34 | −66.24 | −241.78 | −457.51 | yes |
| 0.0 | 27.356 | 0.00 | 0.000 | 0.06 | 3.249 | 20.16 | −66.99 | −243.25 | −459.70 | yes |
| 1.0 | 27.629 | 0.14 | −0.162 | 0.06 | 3.220 | 19.97 | −67.75 | −244.74 | −461.92 | yes |
| 2.0 | 27.903 | 0.55 | −0.313 | 0.06 | 3.191 | 19.80 | −68.50 | −246.22 | −464.14 | yes |
| 3.5 | 28.313 | 1.62 | −0.518 | 0.05 | 3.151 | 19.55 | −69.66 | −248.49 | −467.53 | yes |
| 5.0 | 28.723 | 3.17 | −0.692 | 0.04 | 3.112 | 19.30 | −70.92 | −250.98 | −471.25 | yes |
| 7.0 | 29.270 | 5.87 | −0.885 | 0.04 | 3.068 | 19.03 | −72.18 | −253.46 | −474.96 | yes |
| 9.5 | 29.954 | 10.10 | −1.087 | 0.02 | 3.013 | 18.69 | −74.00 | −257.06 | −480.35 | no |

Modes that are imaginary or under 0.1 THz are left out of the sums, and take their entropy with them. So the fit uses the longest run of volumes round the static one in which a real lowest mode keeps a third of its frequency, the share that is left out changes by under 0.05%, the cell relaxed, and the results lie on smooth curves.

The static energy is fitted by a third-order Birch–Murnaghan curve, which gives the calculated pressures within 0.01 GPa, and the phonons' free energy by a parabola, which misses it at 300 K by at most 0.128 meV per atom. Their sum F is least at the equilibrium volume. There B = V·∂²F/∂V², α = (∂s/∂V)/B with s the entropy, and Cp = Cv + T·V·B·α².

| T (K) | Volume (Å³/atom) | B (GPa) | α volume (10⁻⁶/K) | The same to first order | Cp (J/(K mol of atoms)) |
| --- | --- | --- | --- | --- | --- |
| 0 | 27.5286 | 16.7 | 0.0 | 0.0 | 0.000 |
| 50 | 27.5606 | 16.5 | 50.5 | 50.1 | 13.233 |
| 75 | 27.6018 | 16.3 | 66.7 | 65.6 | 17.449 |
| 100 | 27.6517 | 16.1 | 76.2 | 74.1 | 20.024 |
| 125 | 27.7065 | 15.8 | 82.1 | 79.0 | 21.610 |
| 150 | 27.7649 | 15.6 | 86.1 | 82.0 | 22.633 |
| 200 | 27.8886 | 15.2 | 91.6 | 85.2 | 23.830 |
| 250 | 28.0197 | 14.7 | 95.6 | 86.9 | 24.502 |
| 300 | 28.1564 | 14.2 | 99.0 | 87.8 | 24.946 |
| 350 | 28.2980 | 13.8 | 102.1 | 88.3 | 25.279 |
| 400 | 28.4451 | 13.3 | 105.3 | 88.7 | 25.555 |
| 450 | 28.5977 | 12.9 | 108.5 | 88.9 | 25.801 |
| 500 | 28.7553 | 12.4 | 111.8 | 89.1 | 26.029 |
| 600 | 29.0889 | 11.5 | 118.9 | 89.4 | 26.472 |

By 700 K the least free energy has left the volumes in the fit, and no value is given.

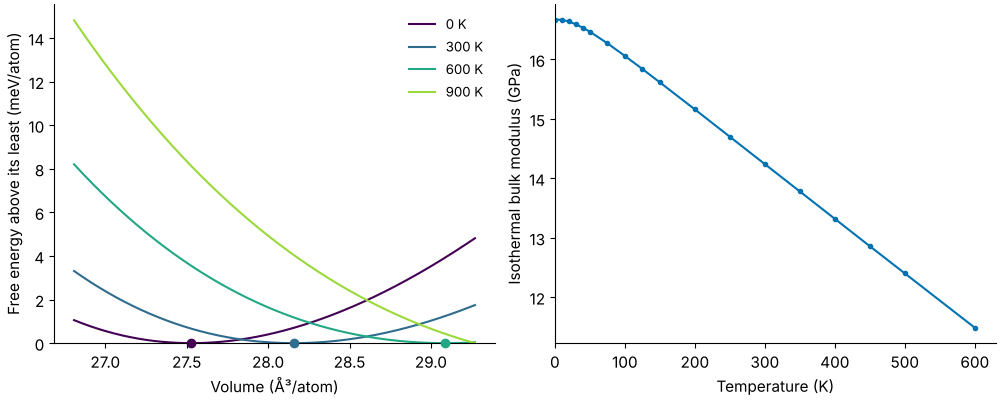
The fitted quasi-harmonic free energy of S11 against volume, each curve measured from its own lowest value, with a dot on each minimum that lies inside the range (left). The bulk modulus is the curvature at the minimum (right).

#### Error bars

The first-order calculation was repeated with a supercell of 126 atoms, a mesh of 6×4×4 and strains of ±1.0%. Its lowest mode is 0.13 THz. At 300 K the two runs give the following.

| Run | α along a (10⁻⁶/K) | along b | along c | α volume | γ = αBV/Cv | Static B (GPa) | Cp (J/(K mol of atoms)) | Entropy (J/(K mol of atoms)) |
| --- | --- | --- | --- | --- | --- | --- | --- | --- |
| Main | 22.63 | 37.93 | 20.76 | 87.76 | 1.01 | 16.88 | 24.87 | 47.24 |
| Repeated | 24.13 | 38.28 | 19.57 | 86.41 | 0.99 | 16.86 | 24.85 | 47.33 |

The fit over volume was repeated without an outer volume.

| Fit | B (GPa) | α volume (10⁻⁶/K) |
| --- | --- | --- |
| All volumes | 14.24 | 98.97 |
| Without the smallest | 14.28 | 98.71 |
| Without the largest | 13.28 | 111.12 |

| Value | Source | Arithmetic | Change |
| --- | --- | --- | --- |
| Volume expansion, first order (10⁻⁶/K) | supercell, mesh and strain | 86.41 − 87.76 | −1.35 |
| Volume expansion, first order (10⁻⁶/K) | the two theories | 98.97 − 87.76 | 11.21 |
| Volume expansion, quasi-harmonic over volume (10⁻⁶/K) | the two theories | 87.76 − 98.97 | −11.21 |
| Volume expansion, quasi-harmonic over volume (10⁻⁶/K) | the fit's range | 111.12 − 98.97 | 12.15 |
| Grüneisen parameter, αBV/Cv | supercell, mesh and strain | 0.99 − 1.01 | −0.02 |
| Grüneisen parameter, αBV/Cv | the two theories | 11.21 × 0.0115, which is BV/Cv in 10⁶ K | 0.13 |
| Cp (J/(K mol of atoms)) | supercell, mesh and strain | 24.85 − 24.87 | −0.02 |
| Cp (J/(K mol of atoms)) | the expansion's bar | 2 × 11.29/87.76 × 0.66, which is Cp − Cv | 0.17 |
| Vibrational entropy (J/(K mol of atoms)) | supercell, mesh and strain | 47.33 − 47.24 | 0.09 |
| Static bulk modulus (GPa) | supercell, mesh and strain | 16.86 − 16.88 | −0.02 |
| Bulk modulus, quasi-harmonic over volume (GPa) | the fit's range | 13.28 − 14.24 | −0.96 |

A value's bar is the root of the sum of the squares of its changes, and at least one in the last place that is printed.

### The polymorph's values

| At 300 K | Value | Error bar | The bar covers |
| --- | --- | --- | --- |
| Volume expansion, first order (10⁻⁶/K) | 87.8 | ±11.3 | supercell, mesh and strain; the two theories |
| Volume expansion, quasi-harmonic over volume (10⁻⁶/K) | 99.0 | ±16.5 | the two theories; the fit's range |
| Grüneisen parameter, αBV/Cv | 1.01 | ±0.13 | supercell, mesh and strain; the two theories |
| Cp (J/(K mol of atoms)) | 24.87 | ±0.17 | supercell, mesh and strain; the expansion's bar |
| Vibrational entropy (J/(K mol of atoms)) | 47.24 | ±0.09 | supercell, mesh and strain |
| Static bulk modulus (GPa) | 16.9 | ±0.1 | supercell, mesh and strain |
| Bulk modulus, quasi-harmonic over volume (GPa) | 14.2 | ±1.0 | the fit's range |
| Cp (J/(g K)) | 0.307 | ±0.002 | supercell, mesh and strain; the expansion's bar |
| Debye temperature of the hot limit, from the mean square frequency (K) | 235 | not calculated | nothing |

The linear expansion of S11 at 300 K, to first order and in 10⁻⁶/K, is:

| Run | Along a | Along b | Along c | Least principal value | Middle | Greatest |
| --- | --- | --- | --- | --- | --- | --- |
| Main | 22.6 | 37.9 | 20.8 | 16.7 | 28.2 | 42.9 |
| Repeated with other settings | 24.1 | 38.3 | 19.6 | 16.4 | 27.8 | 42.2 |

As a test, six supercells were drawn from the harmonic phonons' own distribution of displacements, with zero-point motion. This is the rms force that the harmonic constants miss in them, as a share of the whole, at the first of 100, 300 and 600 K where it passes 40%. A large share need not shift an element's mean frequency much.

| T (K) | All atoms of S11 | Na | Ca | Cu | Br | Pd | Hg |
| --- | --- | --- | --- | --- | --- | --- | --- |
| 100 | 31% | 27% | 16% | 51% | 31% | 13% | 21% |
| 300 | 98% | 45% | 29% | 99% | 98% | 26% | 44% |

No bar covers anharmonicity beyond the quasi-harmonic level or the functional's error. For these phonons DFT's structure of S11 was relaxed afresh in the learned potential, which changed it by 1.3% in volume and up to 0.61 Å in an atom's place. The phonons are those of the result, which can differ from the search's structure too. In S11 98% of the rms force at 300 K isn't harmonic, so its values at that temperature and above are rough. For Cu in S11 51% of the rms force isn't harmonic at 100 K, so that element's motion is rough from there. No separate long-range electric term is added to the phonons, so the splitting of longitudinal from transverse optical modes is missing at Γ and rough near it. Values above room temperature assume that the phase survives.

The route over volume fits a parabola to the phonons' free energy and entropy. On the same volumes, other polynomials give:

| T (K) | Fit | Volume expansion (10⁻⁶/K) | Bulk modulus (GPa) |
| --- | --- | --- | --- |
| 600 | Parabola, as above | 118.9 | 11.5 |
| 600 | Cubic | 80.8 | 16.1 |
| 600 | Quartic | 43.1 | 29.9 |

So these quasi-harmonic values hang on the fit's order, which no bar covers. The higher orders also follow the noise more, so they don't replace the parabola's.

## Thermal conductivity of the lattice of polymorph S11

The phonons here are calculated in the learned interatomic potential that was used for the structure search.

Phonons carry heat in two ways. Each mode travels as a particle until it is scattered, which gives κ = Σ c·v·v·τ/V from its heat capacity c, group velocity v and lifetime τ. Where branches lie closer together than their widths, heat also passes between them like a wave. That second part, the coherence, comes from the terms of the Green–Kubo formula that join two different branches at one wave vector, each weighted by a Lorentzian of their difference in frequency with the sum of their widths. It is negligible in simple crystals, but its share grows with temperature, and it can dominate in large or soft cells. Both need the modes' widths, and so the cubic part of the energy.

### Polymorph S11

The structure (63 atoms in the primitive cell) is at rest in the potential, and its harmonic constants come from a supercell of 252 atoms.

#### How anharmonic it is

Six supercells were drawn at each temperature from the harmonic phonons' own distribution of displacements, with zero-point motion and without modes under 0.3 THz. The measure is the rms of the force that the harmonic constants miss, over the rms of the whole force. Perturbation theory is taken here to be rough where that passes 0.4.

| T (K) | All atoms | Na | Ca | Cu | Br | Pd | Hg |
| --- | --- | --- | --- | --- | --- | --- | --- |
| 100 | 0.313 | 0.271 | 0.162 | 0.515 | 0.309 | 0.125 | 0.215 |
| 300 | 0.980 | 0.451 | 0.290 | 0.994 | 0.977 | 0.262 | 0.439 |
| 600 | 0.944 | 0.581 | 0.587 | 0.988 | 0.933 | 0.354 | 0.607 |

#### Third-order force constants

Each atom of the primitive cell was moved by ±0.03 Å along each axis, together with each atom within 6.48 Å of it, in a supercell of 126 atoms. That took 92,196 supercells. From the force F on a third atom, Φ = −[F(+,+) − F(+,−) − F(−,+) + F(−,−)]/(4h²), where h is the step. The constants were kept for the 53,133 ordered sets of three atoms, the first in the primitive cell, that all lie within that range of one another. They should not depend on the order of the three, and averaging over the orders changed them by 1.25%. They should also sum to zero over any one atom, since moving the whole crystal costs nothing. The cut-off breaks that rule slightly, and restoring it changed them by 0.75%.

#### Widths

A mode decays into two others, or merges with one, at a rate given by the golden rule, and its width is that rate over 2π. The sum runs over a mesh of 64 wave vectors, of which 36 are distinct, with tetrahedra for the conservation of energy. Natural isotopes add a width that doesn't depend on temperature. Widths here are full widths in THz, and a lifetime is τ = 1/(2π × width). These are the optical modes at Γ. The rule fails for a mode that is wider than its frequency, and overstates the isotopes' width in a flat branch. No separate long-range electric term is added to the phonons, so the splitting of longitudinal from transverse optical modes is missing at Γ and rough near it.

| Mode | THz | Width at 100 K | 300 K | 600 K | From isotopes | Lifetime at 300 K (ps) |
| --- | --- | --- | --- | --- | --- | --- |
| 4 | 0.49 | 0.0551 | 0.1730 | 0.3477 | 0.0001 | 0.919 |
| 5 | 0.50 | 0.0309 | 0.0985 | 0.1983 | 0.0000 | 1.62 |
| 6 | 0.64 | 0.0315 | 0.0991 | 0.1992 | 0.0001 | 1.60 |
| 7 | 0.65 | 0.0385 | 0.1203 | 0.2416 | 0.0001 | 1.32 |
| 8 | 0.70 | 0.0159 | 0.0505 | 0.1017 | 0.0001 | 3.14 |
| 9 | 0.71 | 0.0449 | 0.1408 | 0.2829 | 0.0001 | 1.13 |
| 10 | 0.74 | 0.0369 | 0.1157 | 0.2324 | 0.0001 | 1.38 |
| 11 | 0.76 | 0.0159 | 0.0511 | 0.1031 | 0.0001 | 3.11 |
| 12 | 0.78 | 0.0215 | 0.0692 | 0.1395 | 0.0001 | 2.30 |
| 13 | 0.80 | 0.0270 | 0.0860 | 0.1731 | 0.0002 | 1.85 |
| 14 | 0.81 | 0.0213 | 0.0678 | 0.1365 | 0.0001 | 2.34 |
| 15 | 0.84 | 0.0150 | 0.0479 | 0.0963 | 0.0001 | 3.32 |
| 16 | 0.86 | 0.0182 | 0.0585 | 0.1179 | 0.0002 | 2.71 |
| 17 | 0.87 | 0.0158 | 0.0501 | 0.1009 | 0.0002 | 3.16 |
| 18 | 0.88 | 0.0240 | 0.0758 | 0.1524 | 0.0001 | 2.10 |
| 19 | 0.91 | 0.0294 | 0.0914 | 0.1836 | 0.0001 | 1.74 |
| 20 | 0.92 | 0.0277 | 0.0879 | 0.1770 | 0.0002 | 1.81 |
| 21 | 0.95 | 0.0220 | 0.0718 | 0.1450 | 0.0002 | 2.21 |
| 22 | 0.97 | 0.0172 | 0.0566 | 0.1144 | 0.0001 | 2.81 |
| 23 | 0.99 | 0.0323 | 0.1050 | 0.2118 | 0.0001 | 1.51 |
| 24 | 1.02 | 0.0402 | 0.1269 | 0.2553 | 0.0001 | 1.25 |
| 25 | 1.03 | 0.0234 | 0.0750 | 0.1510 | 0.0002 | 2.12 |
| 26 | 1.07 | 0.0353 | 0.1132 | 0.2279 | 0.0004 | 1.40 |
| 27 | 1.09 | 0.0220 | 0.0713 | 0.1437 | 0.0001 | 2.23 |
| 28 | 1.10 | 0.0426 | 0.1340 | 0.2693 | 0.0002 | 1.19 |
| 29 | 1.12 | 0.0287 | 0.0915 | 0.1843 | 0.0002 | 1.73 |
| 30 | 1.13 | 0.0833 | 0.2554 | 0.5119 | 0.0002 | 0.623 |
| 31 | 1.15 | 0.0238 | 0.0780 | 0.1575 | 0.0001 | 2.04 |
| 32 | 1.17 | 0.0583 | 0.1792 | 0.3593 | 0.0001 | 0.888 |
| 33 | 1.19 | 0.0367 | 0.1169 | 0.2353 | 0.0003 | 1.36 |
| 34 | 1.20 | 0.0361 | 0.1147 | 0.2309 | 0.0003 | 1.38 |
| 35 | 1.23 | 0.0267 | 0.0866 | 0.1746 | 0.0002 | 1.83 |
| 36 | 1.24 | 0.0425 | 0.1348 | 0.2712 | 0.0001 | 1.18 |
| 37 | 1.25 | 0.0298 | 0.0970 | 0.1956 | 0.0002 | 1.64 |
| 38 | 1.28 | 0.0404 | 0.1267 | 0.2545 | 0.0002 | 1.25 |
| 39 | 1.30 | 0.0399 | 0.1263 | 0.2541 | 0.0001 | 1.26 |
| 40 | 1.33 | 0.0363 | 0.1147 | 0.2308 | 0.0004 | 1.38 |
| 41 | 1.34 | 0.0421 | 0.1317 | 0.2647 | 0.0002 | 1.21 |
| 42 | 1.35 | 0.0613 | 0.1917 | 0.3850 | 0.0004 | 0.828 |
| 43 | 1.35 | 0.0363 | 0.1161 | 0.2338 | 0.0003 | 1.37 |
| 44 | 1.37 | 0.0421 | 0.1323 | 0.2661 | 0.0002 | 1.20 |
| 45 | 1.42 | 0.0441 | 0.1400 | 0.2817 | 0.0001 | 1.14 |
| 46 | 1.42 | 0.0377 | 0.1209 | 0.2436 | 0.0006 | 1.31 |
| 47 | 1.44 | 0.0525 | 0.1649 | 0.3314 | 0.0003 | 0.964 |
| 48 | 1.46 | 0.0402 | 0.1252 | 0.2515 | 0.0003 | 1.27 |
| 49 | 1.47 | 0.0286 | 0.0907 | 0.1826 | 0.0006 | 1.74 |
| 50 | 1.50 | 0.0429 | 0.1364 | 0.2746 | 0.0004 | 1.16 |
| 51 | 1.55 | 0.0383 | 0.1219 | 0.2454 | 0.0004 | 1.30 |
| 52 | 1.55 | 0.0339 | 0.1089 | 0.2195 | 0.0002 | 1.46 |
| 53 | 1.59 | 0.0439 | 0.1399 | 0.2815 | 0.0005 | 1.13 |
| 54 | 1.59 | 0.0377 | 0.1196 | 0.2407 | 0.0003 | 1.33 |
| 55 | 1.65 | 0.0604 | 0.1906 | 0.3832 | 0.0003 | 0.834 |
| 56 | 1.67 | 0.0548 | 0.1739 | 0.3500 | 0.0005 | 0.913 |
| 57 | 1.71 | 0.0530 | 0.1686 | 0.3393 | 0.0005 | 0.941 |
| 58 | 1.72 | 0.0817 | 0.2570 | 0.5165 | 0.0001 | 0.619 |
| 59 | 1.74 | 0.0708 | 0.2219 | 0.4458 | 0.0001 | 0.717 |
| 60 | 1.77 | 0.0918 | 0.2862 | 0.5747 | 0.0002 | 0.556 |
| 61 | 1.79 | 0.0743 | 0.2377 | 0.4788 | 0.0007 | 0.668 |
| 62 | 1.82 | 0.0585 | 0.1898 | 0.3829 | 0.0006 | 0.836 |
| 63 | 1.88 | 0.0685 | 0.2126 | 0.4268 | 0.0005 | 0.747 |
| 64 | 1.90 | 0.0636 | 0.2011 | 0.4044 | 0.0007 | 0.789 |
| 65 | 1.95 | 0.0705 | 0.2197 | 0.4413 | 0.0003 | 0.723 |
| 66 | 1.97 | 0.0418 | 0.1337 | 0.2692 | 0.0006 | 1.18 |
| 67 | 1.99 | 0.0507 | 0.1629 | 0.3283 | 0.0006 | 0.973 |
| 68 | 2.01 | 0.0451 | 0.1408 | 0.2829 | 0.0006 | 1.13 |
| 69 | 2.04 | 0.0685 | 0.2139 | 0.4297 | 0.0009 | 0.741 |
| 70 | 2.05 | 0.0574 | 0.1834 | 0.3692 | 0.0005 | 0.866 |
| 71 | 2.08 | 0.0596 | 0.1896 | 0.3817 | 0.0009 | 0.835 |
| 72 | 2.13 | 0.0626 | 0.1967 | 0.3954 | 0.0010 | 0.805 |
| 73 | 2.13 | 0.0490 | 0.1559 | 0.3137 | 0.0011 | 1.01 |
| 74 | 2.14 | 0.0795 | 0.2461 | 0.4940 | 0.0008 | 0.645 |
| 75 | 2.17 | 0.1553 | 0.4769 | 0.9564 | 0.0014 | 0.333 |
| 76 | 2.21 | 0.1199 | 0.3707 | 0.7438 | 0.0014 | 0.428 |
| 77 | 2.22 | 0.1141 | 0.3523 | 0.7069 | 0.0015 | 0.450 |
| 78 | 2.29 | 0.0721 | 0.2254 | 0.4527 | 0.0005 | 0.705 |
| 79 | 2.33 | 0.1132 | 0.3440 | 0.6890 | 0.0015 | 0.461 |
| 80 | 2.33 | 0.1309 | 0.4027 | 0.8077 | 0.0028 | 0.392 |
| 81 | 2.37 | 0.0949 | 0.2984 | 0.5999 | 0.0010 | 0.532 |
| 82 | 2.42 | 0.0850 | 0.2665 | 0.5356 | 0.0003 | 0.597 |
| 83 | 2.43 | 0.0842 | 0.2639 | 0.5303 | 0.0013 | 0.600 |
| 84 | 2.50 | 0.0827 | 0.2579 | 0.5179 | 0.0011 | 0.615 |
| 85 | 2.54 | 0.0952 | 0.2985 | 0.5998 | 0.0007 | 0.532 |
| 86 | 2.57 | 0.0883 | 0.2760 | 0.5545 | 0.0001 | 0.576 |
| 87 | 2.57 | 0.0492 | 0.1563 | 0.3146 | 0.0000 | 1.02 |
| 88 | 2.65 | 0.0688 | 0.2137 | 0.4291 | 0.0016 | 0.739 |
| 89 | 2.66 | 0.0825 | 0.2569 | 0.5159 | 0.0006 | 0.618 |
| 90 | 2.74 | 0.1097 | 0.3379 | 0.6779 | 0.0044 | 0.465 |
| 91 | 2.80 | 0.0959 | 0.2928 | 0.5868 | 0.0004 | 0.543 |
| 92 | 2.81 | 0.1066 | 0.3274 | 0.6565 | 0.0012 | 0.484 |
| 93 | 2.87 | 0.0901 | 0.2814 | 0.5654 | 0.0014 | 0.563 |
| 94 | 2.92 | 0.0828 | 0.2573 | 0.5166 | 0.0036 | 0.610 |
| 95 | 3.00 | 0.1369 | 0.4285 | 0.8610 | 0.0030 | 0.369 |
| 96 | 3.05 | 0.1257 | 0.3881 | 0.7788 | 0.0009 | 0.409 |
| 97 | 3.08 | 0.1512 | 0.4652 | 0.9332 | 0.0022 | 0.340 |
| 98 | 3.11 | 0.1258 | 0.3884 | 0.7794 | 0.0000 | 0.410 |
| 99 | 3.15 | 0.1260 | 0.3901 | 0.7830 | 0.0003 | 0.408 |
| 100 | 3.19 | 0.1348 | 0.4177 | 0.8386 | 0.0010 | 0.380 |
| 101 | 3.22 | 0.1293 | 0.4007 | 0.8044 | 0.0042 | 0.393 |
| 102 | 3.28 | 0.1472 | 0.4516 | 0.9056 | 0.0014 | 0.351 |
| 103 | 3.36 | 0.0722 | 0.2212 | 0.4435 | 0.0007 | 0.717 |
| 104 | 3.39 | 0.1221 | 0.3777 | 0.7582 | 0.0020 | 0.419 |
| 105 | 3.40 | 0.1137 | 0.3512 | 0.7048 | 0.0057 | 0.446 |
| 106 | 3.43 | 0.1833 | 0.5505 | 1.1015 | 0.0030 | 0.288 |
| 107 | 3.46 | 0.1775 | 0.5388 | 1.0793 | 0.0045 | 0.293 |
| 108 | 3.51 | 0.1388 | 0.4199 | 0.8408 | 0.0059 | 0.374 |
| 109 | 3.56 | 0.2031 | 0.6159 | 1.2334 | 0.0031 | 0.257 |
| 110 | 3.60 | 0.1740 | 0.5367 | 1.0767 | 0.0069 | 0.293 |
| 111 | 3.66 | 0.1574 | 0.4856 | 0.9743 | 0.0019 | 0.326 |
| 112 | 3.69 | 0.1468 | 0.4513 | 0.9053 | 0.0017 | 0.351 |
| 113 | 3.74 | 0.1632 | 0.5027 | 1.0085 | 0.0028 | 0.315 |
| 114 | 3.77 | 0.2187 | 0.6578 | 1.3163 | 0.0054 | 0.240 |
| 115 | 3.82 | 0.2018 | 0.6065 | 1.2135 | 0.0078 | 0.259 |
| 116 | 3.84 | 0.1432 | 0.4344 | 0.8701 | 0.0001 | 0.366 |
| 117 | 3.89 | 0.1526 | 0.4679 | 0.9382 | 0.0009 | 0.339 |
| 118 | 3.96 | 0.1737 | 0.5403 | 1.0850 | 0.0015 | 0.294 |
| 119 | 4.02 | 0.1498 | 0.4507 | 0.9019 | 0.0006 | 0.353 |
| 120 | 4.05 | 0.1720 | 0.5244 | 1.0509 | 0.0011 | 0.303 |
| 121 | 4.10 | 0.1509 | 0.4563 | 0.9138 | 0.0010 | 0.348 |
| 122 | 4.18 | 0.1587 | 0.4766 | 0.9538 | 0.0000 | 0.334 |
| 123 | 4.19 | 0.1431 | 0.4409 | 0.8847 | 0.0009 | 0.360 |
| 124 | 4.22 | 0.1958 | 0.5861 | 1.1723 | 0.0009 | 0.271 |
| 125 | 4.24 | 0.1405 | 0.4253 | 0.8516 | 0.0016 | 0.373 |
| 126 | 4.31 | 0.2059 | 0.6231 | 1.2479 | 0.0027 | 0.254 |
| 127 | 4.34 | 0.1694 | 0.5116 | 1.0243 | 0.0037 | 0.309 |
| 128 | 4.36 | 0.1878 | 0.5857 | 1.1768 | 0.0031 | 0.270 |
| 129 | 4.41 | 0.1584 | 0.4811 | 0.9637 | 0.0048 | 0.328 |
| 130 | 4.43 | 0.1741 | 0.5286 | 1.0591 | 0.0011 | 0.300 |
| 131 | 4.46 | 0.1930 | 0.5809 | 1.1625 | 0.0003 | 0.274 |
| 132 | 4.53 | 0.2260 | 0.6717 | 1.3426 | 0.0019 | 0.236 |
| 133 | 4.54 | 0.2251 | 0.6803 | 1.3622 | 0.0077 | 0.231 |
| 134 | 4.56 | 0.1917 | 0.5789 | 1.1591 | 0.0005 | 0.275 |
| 135 | 4.60 | 0.1825 | 0.5397 | 1.0783 | 0.0019 | 0.294 |
| 136 | 4.64 | 0.1979 | 0.6094 | 1.2225 | 0.0023 | 0.260 |
| 137 | 4.66 | 0.1572 | 0.4646 | 0.9280 | 0.0010 | 0.342 |
| 138 | 4.76 | 0.1493 | 0.4510 | 0.9029 | 0.0020 | 0.351 |
| 139 | 4.77 | 0.1886 | 0.5613 | 1.1223 | 0.0003 | 0.283 |
| 140 | 4.81 | 0.2522 | 0.7722 | 1.5483 | 0.0049 | 0.205 |
| 141 | 4.82 | 0.2072 | 0.6261 | 1.2536 | 0.0017 | 0.253 |
| 142 | 4.84 | 0.1736 | 0.5141 | 1.0272 | 0.0009 | 0.309 |
| 143 | 4.90 | 0.1660 | 0.4897 | 0.9782 | 0.0046 | 0.322 |
| 144 | 4.96 | 0.1525 | 0.4508 | 0.9006 | 0.0033 | 0.351 |
| 145 | 4.97 | 0.1195 | 0.3530 | 0.7052 | 0.0031 | 0.447 |
| 146 | 5.00 | 0.1551 | 0.4520 | 0.9016 | 0.0032 | 0.350 |
| 147 | 5.03 | 0.1487 | 0.4352 | 0.8686 | 0.0041 | 0.362 |
| 148 | 5.07 | 0.1500 | 0.4369 | 0.8716 | 0.0034 | 0.361 |
| 149 | 5.11 | 0.1376 | 0.4055 | 0.8098 | 0.0028 | 0.390 |
| 150 | 5.12 | 0.2170 | 0.6374 | 1.2725 | 0.0009 | 0.249 |
| 151 | 5.18 | 0.1783 | 0.5232 | 1.0443 | 0.0026 | 0.303 |
| 152 | 5.20 | 0.1553 | 0.4484 | 0.8934 | 0.0039 | 0.352 |
| 153 | 5.22 | 0.1733 | 0.4954 | 0.9862 | 0.0029 | 0.319 |
| 154 | 5.24 | 0.1947 | 0.5685 | 1.1343 | 0.0060 | 0.277 |
| 155 | 5.30 | 0.2180 | 0.6310 | 1.2576 | 0.0036 | 0.251 |
| 156 | 5.33 | 0.1668 | 0.4840 | 0.9651 | 0.0039 | 0.326 |
| 157 | 5.36 | 0.1825 | 0.5180 | 1.0303 | 0.0039 | 0.305 |
| 158 | 5.38 | 0.2534 | 0.7442 | 1.4856 | 0.0134 | 0.210 |
| 159 | 5.43 | 0.2020 | 0.5786 | 1.1521 | 0.0184 | 0.267 |
| 160 | 5.49 | 0.1855 | 0.5245 | 1.0428 | 0.0202 | 0.292 |
| 161 | 5.53 | 0.1444 | 0.4132 | 0.8226 | 0.0635 | 0.334 |
| 162 | 5.57 | 0.1300 | 0.3647 | 0.7246 | 0.0098 | 0.425 |
| 163 | 5.61 | 0.1846 | 0.5187 | 1.0305 | 0.0049 | 0.304 |
| 164 | 5.63 | 0.2006 | 0.5703 | 1.1345 | 0.0000 | 0.279 |
| 165 | 5.67 | 0.1734 | 0.4853 | 0.9638 | 0.0170 | 0.317 |
| 166 | 5.76 | 0.1179 | 0.3320 | 0.6598 | 0.0039 | 0.474 |
| 167 | 5.78 | 0.2401 | 0.6801 | 1.3525 | 0.0112 | 0.230 |
| 168 | 5.80 | 0.1876 | 0.5221 | 1.0363 | 0.0004 | 0.305 |
| 169 | 5.84 | 0.0868 | 0.2448 | 0.4866 | 0.0082 | 0.629 |
| 170 | 5.91 | 0.1862 | 0.5197 | 1.0319 | 0.0032 | 0.304 |
| 171 | 5.96 | 0.1676 | 0.4659 | 0.9245 | 0.0452 | 0.311 |
| 172 | 6.08 | 0.0884 | 0.2446 | 0.4852 | 0.0279 | 0.584 |
| 173 | 6.08 | 0.1410 | 0.3903 | 0.7741 | 0.0143 | 0.393 |
| 174 | 6.12 | 0.1199 | 0.3313 | 0.6569 | 0.0063 | 0.471 |
| 175 | 6.15 | 0.1278 | 0.3505 | 0.6945 | 0.0091 | 0.443 |
| 176 | 6.21 | 0.1596 | 0.4381 | 0.8681 | 0.0012 | 0.362 |
| 177 | 6.22 | 0.1880 | 0.5205 | 1.0323 | 0.0036 | 0.304 |
| 178 | 6.27 | 0.2702 | 0.7450 | 1.4770 | 0.0003 | 0.214 |
| 179 | 6.34 | 0.2139 | 0.5814 | 1.1509 | 0.0000 | 0.274 |
| 180 | 6.43 | 0.1327 | 0.3599 | 0.7123 | 0.1070 | 0.341 |
| 181 | 6.46 | 0.2539 | 0.6897 | 1.3650 | 0.1801 | 0.183 |
| 182 | 6.54 | 0.0706 | 0.1935 | 0.3833 | 0.0000 | 0.823 |
| 183 | 6.62 | 0.1269 | 0.3393 | 0.6704 | 0.0076 | 0.459 |
| 184 | 7.42 | 0.0178 | 0.0457 | 0.0898 | the rule fails | none |
| 185 | 7.44 | 0.0295 | 0.0744 | 0.1459 | 0.0048 | 2.01 |
| 186 | 7.49 | 0.0154 | 0.0393 | 0.0772 | 0.0597 | 1.61 |
| 187 | 7.60 | 0.0575 | 0.1432 | 0.2805 | 0.0000 | 1.11 |
| 188 | 7.72 | 0.0304 | 0.0759 | 0.1488 | the rule fails | none |
| 189 | 8.00 | 0.0040 | 0.0102 | 0.0200 | 0.0000 | 15.6 |

Over the whole mesh at 300 K, with the branches numbered by frequency and the means weighted by heat capacity:

| Branch | Mean THz | Heat capacity (kJ/(m³ K)) | Mean speed (km/s) | Mean width (THz) | Particle conductivity (mW/(m K)) |
| --- | --- | --- | --- | --- | --- |
| 1 | 0.37 | 7.9 | 0.587 | 0.0904 | 8.1 |
| 2 | 0.42 | 7.9 | 0.651 | 0.0652 | 11.5 |
| 3 | 0.49 | 7.9 | 0.391 | 0.1109 | 2.4 |
| 4 | 0.54 | 8.0 | 0.288 | 0.0667 | 1.3 |
| 5 | 0.59 | 8.0 | 0.321 | 0.0711 | 2.2 |
| 6 | 0.63 | 8.0 | 0.199 | 0.0743 | 0.5 |
| 7 | 0.66 | 8.0 | 0.192 | 0.0826 | 0.3 |
| 8 | 0.68 | 8.0 | 0.171 | 0.0882 | 0.3 |
| 9 | 0.71 | 8.0 | 0.146 | 0.0865 | 0.2 |
| 10 | 0.73 | 8.0 | 0.172 | 0.0762 | 0.2 |
| 11 | 0.75 | 8.0 | 0.147 | 0.0665 | 0.2 |
| 12 | 0.78 | 8.0 | 0.156 | 0.0680 | 0.2 |
| 13 | 0.80 | 8.0 | 0.127 | 0.0683 | 0.2 |
| 14 | 0.82 | 8.0 | 0.115 | 0.0778 | 0.1 |
| 15 | 0.84 | 8.0 | 0.132 | 0.0822 | 0.1 |
| 16 | 0.86 | 8.0 | 0.117 | 0.0822 | 0.1 |
| 17 | 0.88 | 8.0 | 0.104 | 0.0750 | 0.1 |
| 18 | 0.90 | 8.0 | 0.117 | 0.0807 | 0.1 |
| 19 | 0.92 | 8.0 | 0.131 | 0.0835 | 0.1 |
| 20 | 0.93 | 8.0 | 0.130 | 0.0827 | 0.1 |
| 21 | 0.95 | 8.0 | 0.126 | 0.0770 | 0.1 |
| 22 | 0.97 | 8.0 | 0.131 | 0.0862 | 0.1 |
| 23 | 0.98 | 8.0 | 0.126 | 0.0823 | 0.1 |
| 24 | 1.01 | 8.0 | 0.155 | 0.0878 | 0.2 |
| 25 | 1.03 | 8.0 | 0.116 | 0.0943 | 0.1 |
| 26 | 1.05 | 8.0 | 0.114 | 0.0926 | 0.1 |
| 27 | 1.07 | 8.0 | 0.117 | 0.1010 | 0.1 |
| 28 | 1.09 | 8.0 | 0.110 | 0.1126 | 0.1 |
| 29 | 1.11 | 8.0 | 0.096 | 0.1098 | 0.1 |
| 30 | 1.13 | 8.0 | 0.091 | 0.1140 | 0.0 |
| 31 | 1.14 | 8.0 | 0.093 | 0.1255 | 0.0 |
| 32 | 1.16 | 8.0 | 0.090 | 0.1277 | 0.0 |
| 33 | 1.18 | 8.0 | 0.098 | 0.1134 | 0.1 |
| 34 | 1.19 | 8.0 | 0.106 | 0.1123 | 0.1 |
| 35 | 1.21 | 8.0 | 0.085 | 0.1069 | 0.0 |
| 36 | 1.23 | 8.0 | 0.107 | 0.1152 | 0.1 |
| 37 | 1.25 | 8.0 | 0.117 | 0.1128 | 0.1 |
| 38 | 1.27 | 8.0 | 0.119 | 0.1213 | 0.1 |
| 39 | 1.29 | 8.0 | 0.102 | 0.1206 | 0.0 |
| 40 | 1.31 | 8.0 | 0.112 | 0.1258 | 0.1 |
| 41 | 1.33 | 8.0 | 0.101 | 0.1378 | 0.0 |
| 42 | 1.34 | 8.0 | 0.096 | 0.1405 | 0.0 |
| 43 | 1.36 | 8.0 | 0.105 | 0.1438 | 0.0 |
| 44 | 1.38 | 8.0 | 0.119 | 0.1377 | 0.1 |
| 45 | 1.41 | 8.0 | 0.111 | 0.1366 | 0.1 |
| 46 | 1.43 | 8.0 | 0.126 | 0.1327 | 0.1 |
| 47 | 1.46 | 8.0 | 0.127 | 0.1381 | 0.1 |
| 48 | 1.48 | 8.0 | 0.100 | 0.1301 | 0.0 |
| 49 | 1.50 | 8.0 | 0.130 | 0.1322 | 0.1 |
| 50 | 1.52 | 8.0 | 0.115 | 0.1324 | 0.1 |
| 51 | 1.55 | 8.0 | 0.101 | 0.1457 | 0.0 |
| 52 | 1.57 | 8.0 | 0.143 | 0.1494 | 0.1 |
| 53 | 1.59 | 8.0 | 0.131 | 0.1545 | 0.1 |
| 54 | 1.62 | 8.0 | 0.146 | 0.1742 | 0.1 |
| 55 | 1.65 | 8.0 | 0.139 | 0.1779 | 0.1 |
| 56 | 1.68 | 8.0 | 0.135 | 0.1782 | 0.1 |
| 57 | 1.70 | 8.0 | 0.121 | 0.1996 | 0.0 |
| 58 | 1.73 | 8.0 | 0.127 | 0.1868 | 0.1 |
| 59 | 1.76 | 8.0 | 0.116 | 0.2091 | 0.0 |
| 60 | 1.79 | 8.0 | 0.149 | 0.1925 | 0.1 |
| 61 | 1.82 | 8.0 | 0.143 | 0.1999 | 0.1 |
| 62 | 1.85 | 8.0 | 0.138 | 0.1830 | 0.1 |
| 63 | 1.88 | 8.0 | 0.147 | 0.1725 | 0.1 |
| 64 | 1.90 | 7.9 | 0.151 | 0.1788 | 0.1 |
| 65 | 1.93 | 7.9 | 0.122 | 0.1798 | 0.0 |
| 66 | 1.96 | 7.9 | 0.137 | 0.1925 | 0.1 |
| 67 | 1.99 | 7.9 | 0.148 | 0.1993 | 0.1 |
| 68 | 2.02 | 7.9 | 0.126 | 0.1967 | 0.0 |
| 69 | 2.04 | 7.9 | 0.113 | 0.1937 | 0.0 |
| 70 | 2.06 | 7.9 | 0.092 | 0.1900 | 0.0 |
| 71 | 2.08 | 7.9 | 0.084 | 0.1991 | 0.0 |
| 72 | 2.11 | 7.9 | 0.115 | 0.2362 | 0.0 |
| 73 | 2.13 | 7.9 | 0.112 | 0.2419 | 0.0 |
| 74 | 2.15 | 7.9 | 0.111 | 0.2710 | 0.0 |
| 75 | 2.17 | 7.9 | 0.089 | 0.2835 | 0.0 |
| 76 | 2.20 | 7.9 | 0.110 | 0.3107 | 0.0 |
| 77 | 2.23 | 7.9 | 0.116 | 0.3680 | 0.0 |
| 78 | 2.25 | 7.9 | 0.122 | 0.3208 | 0.0 |
| 79 | 2.30 | 7.9 | 0.125 | 0.3093 | 0.0 |
| 80 | 2.33 | 7.9 | 0.119 | 0.3648 | 0.0 |
| 81 | 2.36 | 7.9 | 0.132 | 0.3377 | 0.0 |
| 82 | 2.40 | 7.9 | 0.116 | 0.2855 | 0.0 |
| 83 | 2.44 | 7.9 | 0.114 | 0.2605 | 0.0 |
| 84 | 2.47 | 7.9 | 0.107 | 0.2390 | 0.0 |
| 85 | 2.50 | 7.9 | 0.129 | 0.2403 | 0.0 |
| 86 | 2.54 | 7.9 | 0.173 | 0.2296 | 0.1 |
| 87 | 2.60 | 7.9 | 0.108 | 0.2276 | 0.0 |
| 88 | 2.64 | 7.9 | 0.139 | 0.2351 | 0.0 |
| 89 | 2.67 | 7.9 | 0.153 | 0.2620 | 0.1 |
| 90 | 2.73 | 7.9 | 0.130 | 0.3355 | 0.0 |
| 91 | 2.77 | 7.9 | 0.133 | 0.2984 | 0.0 |
| 92 | 2.82 | 7.9 | 0.127 | 0.3280 | 0.0 |
| 93 | 2.86 | 7.9 | 0.109 | 0.3248 | 0.0 |
| 94 | 2.92 | 7.9 | 0.069 | 0.2983 | 0.0 |
| 95 | 3.01 | 7.9 | 0.106 | 0.3982 | 0.0 |
| 96 | 3.04 | 7.9 | 0.077 | 0.3826 | 0.0 |
| 97 | 3.08 | 7.9 | 0.137 | 0.4135 | 0.0 |
| 98 | 3.13 | 7.8 | 0.103 | 0.4322 | 0.0 |
| 99 | 3.18 | 7.8 | 0.101 | 0.3932 | 0.0 |
| 100 | 3.21 | 7.8 | 0.094 | 0.3360 | 0.0 |
| 101 | 3.25 | 7.8 | 0.118 | 0.4167 | 0.0 |
| 102 | 3.30 | 7.8 | 0.097 | 0.4915 | 0.0 |
| 103 | 3.34 | 7.8 | 0.107 | 0.3742 | 0.0 |
| 104 | 3.38 | 7.8 | 0.056 | 0.3716 | 0.0 |
| 105 | 3.40 | 7.8 | 0.105 | 0.3739 | 0.0 |
| 106 | 3.44 | 7.8 | 0.118 | 0.5069 | 0.0 |
| 107 | 3.47 | 7.8 | 0.101 | 0.5352 | 0.0 |
| 108 | 3.51 | 7.8 | 0.084 | 0.5053 | 0.0 |
| 109 | 3.55 | 7.8 | 0.104 | 0.5785 | 0.0 |
| 110 | 3.59 | 7.8 | 0.111 | 0.5488 | 0.0 |
| 111 | 3.65 | 7.8 | 0.094 | 0.5197 | 0.0 |
| 112 | 3.69 | 7.8 | 0.114 | 0.4732 | 0.0 |
| 113 | 3.74 | 7.8 | 0.095 | 0.5672 | 0.0 |
| 114 | 3.78 | 7.8 | 0.096 | 0.6398 | 0.0 |
| 115 | 3.82 | 7.8 | 0.087 | 0.4640 | 0.0 |
| 116 | 3.86 | 7.8 | 0.098 | 0.4788 | 0.0 |
| 117 | 3.90 | 7.8 | 0.112 | 0.4443 | 0.0 |
| 118 | 3.99 | 7.7 | 0.166 | 0.5182 | 0.0 |
| 119 | 4.05 | 7.7 | 0.125 | 0.5004 | 0.0 |
| 120 | 4.07 | 7.7 | 0.122 | 0.4997 | 0.0 |
| 121 | 4.12 | 7.7 | 0.150 | 0.5040 | 0.0 |
| 122 | 4.16 | 7.7 | 0.099 | 0.4598 | 0.0 |
| 123 | 4.20 | 7.7 | 0.113 | 0.4943 | 0.0 |
| 124 | 4.24 | 7.7 | 0.121 | 0.4924 | 0.0 |
| 125 | 4.27 | 7.7 | 0.119 | 0.5156 | 0.0 |
| 126 | 4.31 | 7.7 | 0.089 | 0.5384 | 0.0 |
| 127 | 4.34 | 7.7 | 0.094 | 0.5617 | 0.0 |
| 128 | 4.37 | 7.7 | 0.108 | 0.5572 | 0.0 |
| 129 | 4.41 | 7.7 | 0.105 | 0.5328 | 0.0 |
| 130 | 4.45 | 7.7 | 0.099 | 0.5429 | 0.0 |
| 131 | 4.49 | 7.7 | 0.099 | 0.6108 | 0.0 |
| 132 | 4.52 | 7.7 | 0.078 | 0.6181 | 0.0 |
| 133 | 4.54 | 7.7 | 0.066 | 0.6789 | 0.0 |
| 134 | 4.57 | 7.7 | 0.085 | 0.6185 | 0.0 |
| 135 | 4.61 | 7.7 | 0.068 | 0.5398 | 0.0 |
| 136 | 4.66 | 7.7 | 0.120 | 0.5290 | 0.0 |
| 137 | 4.69 | 7.6 | 0.121 | 0.5075 | 0.0 |
| 138 | 4.76 | 7.6 | 0.077 | 0.6293 | 0.0 |
| 139 | 4.78 | 7.6 | 0.080 | 0.6899 | 0.0 |
| 140 | 4.81 | 7.6 | 0.083 | 0.6048 | 0.0 |
| 141 | 4.84 | 7.6 | 0.124 | 0.5170 | 0.0 |
| 142 | 4.87 | 7.6 | 0.124 | 0.5474 | 0.0 |
| 143 | 4.90 | 7.6 | 0.097 | 0.4721 | 0.0 |
| 144 | 4.94 | 7.6 | 0.086 | 0.4476 | 0.0 |
| 145 | 4.96 | 7.6 | 0.088 | 0.4415 | 0.0 |
| 146 | 4.99 | 7.6 | 0.093 | 0.4216 | 0.0 |
| 147 | 5.03 | 7.6 | 0.086 | 0.4176 | 0.0 |
| 148 | 5.07 | 7.6 | 0.080 | 0.3553 | 0.0 |
| 149 | 5.10 | 7.6 | 0.082 | 0.4231 | 0.0 |
| 150 | 5.14 | 7.6 | 0.103 | 0.4500 | 0.0 |
| 151 | 5.17 | 7.6 | 0.097 | 0.4739 | 0.0 |
| 152 | 5.20 | 7.6 | 0.144 | 0.5249 | 0.0 |
| 153 | 5.23 | 7.6 | 0.113 | 0.6421 | 0.0 |
| 154 | 5.27 | 7.6 | 0.153 | 0.5928 | 0.0 |
| 155 | 5.31 | 7.5 | 0.065 | 0.7119 | 0.0 |
| 156 | 5.33 | 7.5 | 0.059 | 0.5790 | 0.0 |
| 157 | 5.36 | 7.5 | 0.063 | 0.6214 | 0.0 |
| 158 | 5.38 | 7.5 | 0.076 | 0.5910 | 0.0 |
| 159 | 5.44 | 7.5 | 0.045 | 0.6051 | 0.0 |
| 160 | 5.49 | 7.5 | 0.069 | 0.5432 | 0.0 |
| 161 | 5.53 | 7.5 | 0.044 | 0.4354 | 0.0 |
| 162 | 5.56 | 7.5 | 0.088 | 0.4515 | 0.0 |
| 163 | 5.60 | 7.5 | 0.057 | 0.5459 | 0.0 |
| 164 | 5.65 | 7.5 | 0.056 | 0.5257 | 0.0 |
| 165 | 5.69 | 7.5 | 0.095 | 0.5730 | 0.0 |
| 166 | 5.74 | 7.5 | 0.094 | 0.4971 | 0.0 |
| 167 | 5.78 | 7.5 | 0.106 | 0.4524 | 0.0 |
| 168 | 5.83 | 7.5 | 0.088 | 0.4988 | 0.0 |
| 169 | 5.86 | 7.4 | 0.082 | 0.3353 | 0.0 |
| 170 | 5.92 | 7.4 | 0.074 | 0.5593 | 0.0 |
| 171 | 5.96 | 7.4 | 0.034 | 0.5145 | 0.0 |
| 172 | 6.07 | 7.4 | 0.042 | 0.3440 | 0.0 |
| 173 | 6.09 | 7.4 | 0.078 | 0.3165 | 0.0 |
| 174 | 6.13 | 7.4 | 0.095 | 0.3583 | 0.0 |
| 175 | 6.16 | 7.4 | 0.078 | 0.3969 | 0.0 |
| 176 | 6.19 | 7.4 | 0.094 | 0.4200 | 0.0 |
| 177 | 6.23 | 7.4 | 0.069 | 0.4691 | 0.0 |
| 178 | 6.29 | 7.4 | 0.077 | 0.8996 | 0.0 |
| 179 | 6.36 | 7.4 | 0.079 | 0.6199 | 0.0 |
| 180 | 6.42 | 7.3 | 0.055 | 0.4887 | 0.0 |
| 181 | 6.46 | 7.3 | 0.044 | 0.8024 | 0.0 |
| 182 | 6.58 | 7.3 | 0.129 | 0.3488 | 0.0 |
| 183 | 6.66 | 7.3 | 0.211 | 0.3679 | 0.1 |
| 184 | 7.43 | 7.1 | 0.031 | the rule fails | 0.0 |
| 185 | 7.44 | 7.1 | 0.016 | 0.7309 | 0.0 |
| 186 | 7.49 | 7.1 | 0.044 | 0.1455 | 0.0 |
| 187 | 7.61 | 7.1 | 0.021 | 1.3421 | 0.0 |
| 188 | 7.73 | 7.1 | 0.026 | the rule fails | 0.0 |
| 189 | 8.01 | 7.0 | 0.027 | 0.2654 | 0.0 |

The heat capacity comes to 1.47 MJ/(m³ K), and the last column to 0.0334 W/(m K). The mean mode moves at 0.12 km/s and has a width of 0.34 THz, against a mean spacing between branches of 8.02/189 = 0.042 THz. Weighted by the particle conductivity, the median speed is 1.02 km/s, the median lifetime 4.7 ps and the median mean free path 5.6 nm.

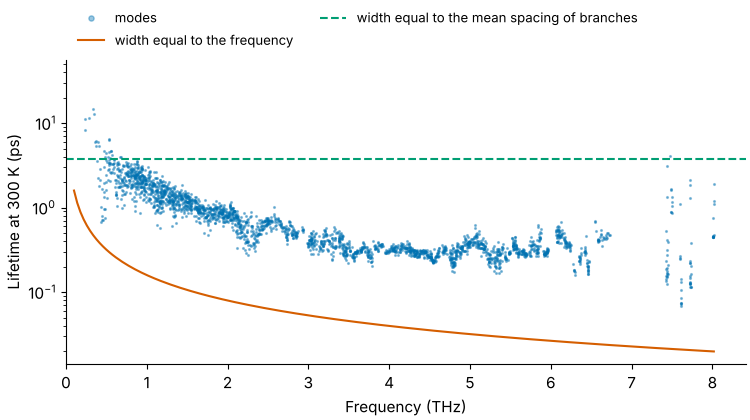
The lifetimes at 300 K of 2,500 modes of S11, picked at random from the mesh's distinct wave vectors. Modes below the dashed line overlap their neighbours, as do some above it where branches crowd. Below the solid line a mode would hardly oscillate, and none of those drawn lies there. The short lifetimes in flat branches from 7.4 THz up are probably artefacts of the rule for isotopes, which fails there.

#### The conductivity

Conductivities are in W/(m K). x, y and z are the Cartesian axes in which the conventional cell's unit vectors are a = (1.000, −0.003, −0.004), b = (−0.350, 0.937, 0.002), c = (−0.269, −0.393, 0.879).

| T (K) | xx | yy | zz | yz | xz | xy | Mean as particles | Mean between branches | Mean in total | Width ÷ frequency, capped at 100%, mean by heat capacity |
| --- | --- | --- | --- | --- | --- | --- | --- | --- | --- | --- |
| 50 | 0.369 | 0.282 | 0.291 | 0.000 | 0.025 | −0.032 | 0.233 | 0.081 | 0.314 | 1.6% |
| 100 | 0.263 | 0.231 | 0.225 | −0.006 | 0.019 | −0.021 | 0.105 | 0.135 | 0.239 | 3.5% |
| 150 | 0.242 | 0.221 | 0.215 | −0.009 | 0.018 | −0.015 | 0.068 | 0.158 | 0.226 | 5.2% |
| 200 | 0.236 | 0.216 | 0.213 | −0.010 | 0.017 | −0.012 | 0.050 | 0.171 | 0.222 | 7.0% |
| 300 | 0.234 | 0.213 | 0.216 | −0.012 | 0.016 | −0.006 | 0.033 | 0.187 | 0.221 | 10.5% |
| 400 | 0.237 | 0.212 | 0.220 | −0.014 | 0.015 | −0.003 | 0.025 | 0.198 | 0.223 | 14.0% |
| 500 | 0.241 | 0.212 | 0.226 | −0.015 | 0.014 | 0.000 | 0.020 | 0.206 | 0.226 | 17.4% |
| 600 | 0.245 | 0.213 | 0.231 | −0.016 | 0.013 | 0.003 | 0.017 | 0.213 | 0.230 | 20.9% |
| 750 | 0.251 | 0.215 | 0.238 | −0.018 | 0.011 | 0.005 | 0.013 | 0.221 | 0.235 | 26.1% |
| 900 | 0.256 | 0.216 | 0.245 | −0.020 | 0.010 | 0.007 | 0.011 | 0.228 | 0.239 | 31.3% |

At 300 K the principal values are 0.201, 0.215 and 0.247, and the terms between branches give 85% of the mean. From 300 to 600 K the mean goes as T to the power 0.06, where particles with a classical heat capacity would give −1. The value at 50 K hangs on few modes, and is the least sure.

With the heat capacity C, the mean conductivity gives the diffusivity κ/C, which sets how fast a change of temperature spreads, and the effusivity √(κC), which sets how much heat a surface takes up.

| T (K) | κ (W/(m K)) | C (MJ/(m³ K)) | Diffusivity (mm²/s) | Effusivity (W √s/(m² K)) |
| --- | --- | --- | --- | --- |
| 100 | 0.239 | 1.20 | 0.199 | 540 |
| 300 | 0.221 | 1.47 | 0.150 | 570 |
| 600 | 0.230 | 1.50 | 0.153 | 590 |

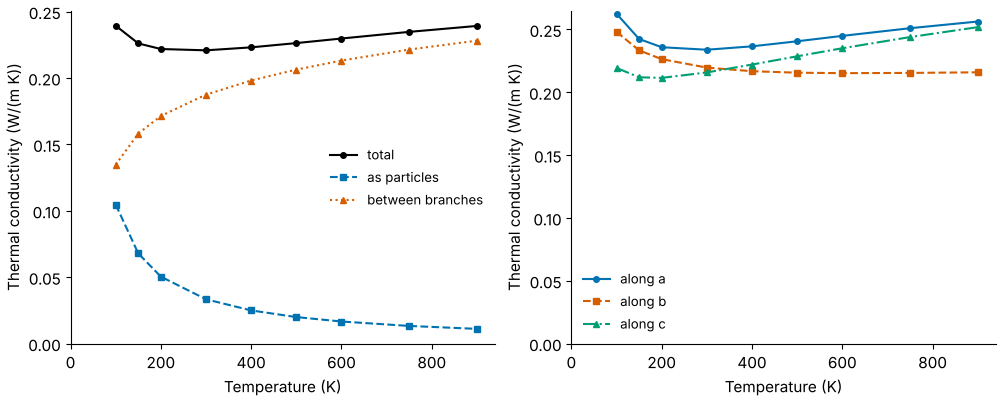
The lattice's thermal conductivity of S11, from the first run (on a mesh, with Lorentzian lines), as the mean over directions with its two parts (left), and in total along the conventional cell's axes (right).

#### Which phonons carry it

| Frequency (THz) | Particle conductivity at 300 K (mW/(m K)) |
| --- | --- |
| 0.00 to 0.40 | 17.2 |
| 0.40 to 0.80 | 10.3 |
| 0.80 to 1.20 | 2.0 |
| 1.20 to 1.60 | 1.1 |
| 1.60 to 2.01 | 0.9 |
| 2.01 to 2.41 | 0.4 |
| 2.41 to 2.81 | 0.4 |
| 2.81 to 3.21 | 0.1 |
| 3.21 to 3.61 | 0.1 |
| 3.61 to 4.01 | 0.1 |
| 4.01 to 4.41 | 0.1 |
| 4.41 to 4.81 | 0.1 |
| 4.81 to 5.21 | 0.1 |
| 5.21 to 5.61 | 0.1 |
| 5.61 to 6.02 | 0.1 |
| 6.02 to 6.42 | 0.1 |
| 6.42 to 6.82 | 0.1 |
| 6.82 to 7.22 | 0.0 |
| 7.22 to 7.62 | 0.0 |
| 7.62 to 8.02 | 0.0 |

| Mean free path up to (nm) | Share of the particle conductivity |
| --- | --- |
| 0.030 | 0.4% |
| 0.060 | 2.0% |
| 0.12 | 5.1% |
| 0.24 | 10.9% |
| 0.48 | 17.5% |
| 0.96 | 22.9% |
| 1.9 | 30.4% |
| 3.9 | 40.7% |
| 7.7 | 57.5% |
| 15 | 89.5% |

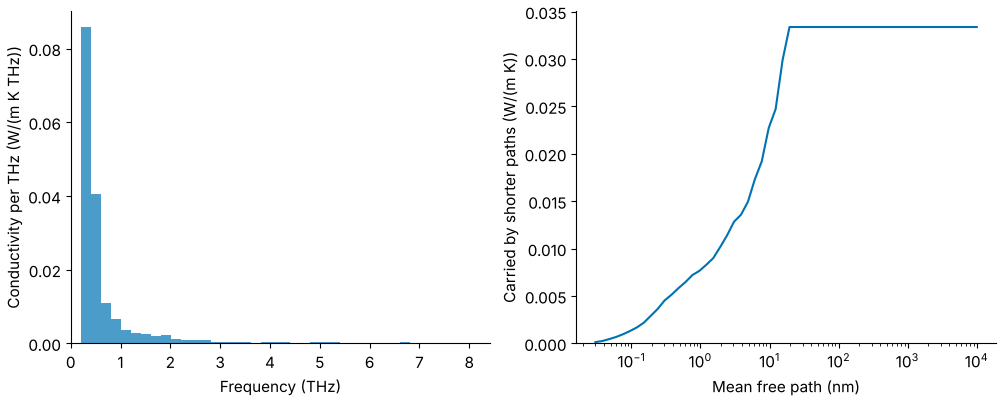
Which phonons of S11 carry the particle part of the conductivity at 300 K, by frequency (left) and accumulated over mean free path (right). Half of it comes from under 0.4 THz, and half from paths shorter than 5.6 nm.

Walls a distance L apart add a rate of about v/L to each mode. This is the mean conductivity with them, taking the terms between branches as unchanged, beside that of an isotopically pure crystal.

| T (K) | Large crystal | L = 10 nm | L = 30 nm | L = 100 nm | L = 1,000 nm | No isotopes |
| --- | --- | --- | --- | --- | --- | --- |
| 100 | 0.239 | 0.182 | 0.203 | 0.222 | 0.237 | 0.240 |
| 300 | 0.221 | 0.210 | 0.215 | 0.219 | 0.221 | 0.221 |
| 600 | 0.230 | 0.226 | 0.228 | 0.229 | 0.230 | 0.230 |

#### Convergence

At 300 K, as means over directions in W/(m K):

| Run | Wave vectors | Range of the constants (Å) | As particles | Between branches | Total |
| --- | --- | --- | --- | --- | --- |
| Main | 64 | 6.48 | 0.033 | 0.187 | 0.221 |
| Coarser mesh | 27 | 6.48 | 0.029 | 0.186 | 0.216 |
| Coarser mesh and shorter range | 27 | 5.31 | 0.027 | 0.187 | 0.214 |

The runs' differences give an error bar on the mean at 300 K. Where the finer mesh gives more, what a mesh misses is taken to go as its spacing.

| Source | Arithmetic | Change (W/(m K)) |
| --- | --- | --- |
| Mesh, carried on to an endless one | (0.221 − 0.216)/(∛(64/27) − 1) | 0.015 |
| Range of the constants | 0.214 − 0.216 | −0.002 |

The root of the sum of their squares is 0.015 W/(m K).

A finite mesh misses the longest sound waves, and relaxation times treat collisions that keep the crystal momentum as if they resisted the flow. Both tend to make the value too low, and leaving out four-phonon scattering and defects makes it too high.

### The polymorph's values

At 300 K the mean is 0.221 ± 0.015 W/(m K). That bar is the mean's alone, and covers the mesh and the range of the third-order constants, but those constants weren't tested against DFT for S11. It doesn't cover the harmonic supercell's size, four-phonon scattering, the shift of frequencies with temperature or defects, which may matter more.

At 300 K S11 conducts 0.234, 0.220 and 0.216 W/(m K) along its conventional axes a, b and c. Half of its particle part comes from mean free paths under 5.6 nm, and grains of 30 nm would bring the mean down to 0.215 W/(m K).

In S11 the modes' widths at 300 K average 10% of their frequencies, counting none as over 100%, and modes wider than their frequency hold 0.0% of the heat capacity. The theory takes the widths to be small, so the value is far rougher than its bar. For these phonons DFT's structure of S11 was relaxed afresh in the learned potential, which changed it by 1.3% in volume and up to 0.61 Å in an atom's place. The phonons are those of the result, which can differ from the search's structure too. In S11 98% of the rms force at 300 K isn't harmonic, so its values at that temperature and above are rough. For Cu in S11 51% of the rms force isn't harmonic at 100 K, so that element's motion is rough from there. No separate long-range electric term is added to the phonons, so the splitting of longitudinal from transverse optical modes is missing at Γ and rough near it. The values are for a perfect crystal, and assume that the phase survives at each temperature.

The terms between branches here have Lorentzian lines, which overstate the pairs of modes that lie far apart in frequency. A rough test took the modes as damped oscillators instead, with 16 wave vectors, a small supercell and the widths found before. At 300 K it lowers the mean conductivity of S11 by 10%, or 13% in the worst direction. So the values with Lorentzians are probably too high by about that much, which their bars don't cover.

## Inelastic neutron scattering of polymorph S11

The phonons here are calculated in the learned interatomic potential that was used for the structure search.

A neutron that creates a phonon loses that phonon's energy, so the scattering at each momentum transfer Q maps the spectrum. For one mode of angular frequency ω and eigenvector e, the strength is |Σ b·exp(−Q·U·Q/2)·(Q·e)/√m|²·(n + 1)·ħ/(2ω). Σ runs over the primitive cell's N atoms, b is the natural element's coherent scattering length in pymatgen's table, U the atom's mean square displacement, m its mass and n the mode's occupation. The dynamical matrix is taken at Q with the atoms' positions in its phases, so e already holds the phase factor through which the atoms interfere. S(Q, E) is the sum of the strengths in an energy bin, averaged over the directions of Q, and divided by N and by the bin's width. Modes under 0.1 THz are left out.

### Polymorph S11

The phonons are the learned potential's, from a supercell of 252 atoms. In each of 40 shells of Q, 0.25 1/Å thick, 100 vectors were drawn at random. The table gives S(Q, E) in thousandths of fm² per meV and atom, averaged over ranges of Q in 1/Å. Empty rows are skipped. Below the optical modes the scattering comes from few of the vectors, and is the least sure. Warming fills the low modes, but its thermal factor also weakens every one-phonon line, so the warm spectrum can lie under the cold one at high energies.

| Energy (meV) | 20 K, Q 0 to 2 | 20 K, Q 2 to 4 | 20 K, Q 4 to 6 | 20 K, Q 6 to 8 | 20 K, Q 8 to 10 | 300 K, Q 2 to 10 |
| --- | --- | --- | --- | --- | --- | --- |
| 0.0 to 0.9 | 5.6 | 30.5 | 67.7 | 117.5 | 210.9 | 317.7 |
| 0.9 to 1.7 | 15.7 | 96.9 | 196.6 | 419.5 | 600.4 | 750.4 |
| 1.7 to 2.6 | 27.9 | 256.0 | 593.9 | 985.2 | 1465.4 | 1353.7 |
| 2.6 to 3.4 | 29.8 | 298.9 | 738.7 | 1282.5 | 1880.3 | 1539.2 |
| 3.4 to 4.3 | 24.0 | 261.4 | 613.0 | 1069.3 | 1578.8 | 1163.9 |
| 4.3 to 5.2 | 18.3 | 214.2 | 516.3 | 882.4 | 1282.7 | 855.2 |
| 5.2 to 6.0 | 13.5 | 154.1 | 368.8 | 630.0 | 926.3 | 553.8 |
| 6.0 to 6.9 | 9.5 | 113.6 | 269.5 | 465.1 | 673.1 | 374.5 |
| 6.9 to 7.8 | 7.3 | 80.0 | 193.3 | 338.5 | 483.3 | 258.4 |
| 7.8 to 8.6 | 7.2 | 76.1 | 182.5 | 319.4 | 455.3 | 227.9 |
| 8.6 to 9.5 | 7.3 | 63.7 | 158.2 | 282.3 | 395.3 | 192.6 |
| 9.5 to 10.3 | 5.2 | 44.3 | 113.6 | 201.3 | 291.8 | 132.2 |
| 10.3 to 11.2 | 3.4 | 29.5 | 71.6 | 131.8 | 189.6 | 84.6 |
| 11.2 to 12.1 | 3.4 | 25.9 | 63.3 | 114.2 | 162.4 | 66.4 |
| 12.1 to 12.9 | 3.1 | 22.1 | 56.8 | 99.8 | 149.6 | 57.7 |
| 12.9 to 13.8 | 3.8 | 26.1 | 65.3 | 116.1 | 174.4 | 65.1 |
| 13.8 to 14.7 | 4.9 | 27.8 | 71.5 | 126.9 | 184.2 | 66.6 |
| 14.7 to 15.5 | 3.8 | 21.6 | 55.1 | 95.1 | 134.0 | 45.7 |
| 15.5 to 16.4 | 3.4 | 18.2 | 47.8 | 82.0 | 115.9 | 36.9 |
| 16.4 to 17.2 | 3.1 | 18.4 | 46.7 | 79.0 | 111.7 | 35.7 |
| 17.2 to 18.1 | 4.3 | 23.3 | 60.6 | 108.9 | 154.3 | 44.2 |
| 18.1 to 19.0 | 4.7 | 24.0 | 61.9 | 109.9 | 149.8 | 42.6 |
| 19.0 to 19.8 | 3.7 | 18.2 | 46.9 | 79.9 | 112.5 | 31.8 |
| 19.8 to 20.7 | 4.5 | 22.2 | 58.6 | 97.7 | 138.9 | 39.2 |
| 20.7 to 21.6 | 3.8 | 18.7 | 50.9 | 87.9 | 123.5 | 33.6 |
| 21.6 to 22.4 | 4.2 | 18.7 | 51.7 | 85.5 | 120.7 | 31.5 |
| 22.4 to 23.3 | 3.5 | 15.0 | 40.7 | 71.5 | 103.9 | 26.3 |
| 23.3 to 24.1 | 3.3 | 13.8 | 37.3 | 64.9 | 91.0 | 21.9 |
| 24.1 to 25.0 | 2.2 | 9.3 | 25.1 | 44.5 | 61.7 | 14.3 |
| 25.0 to 25.9 | 3.9 | 16.1 | 44.1 | 78.8 | 114.5 | 26.0 |
| 25.9 to 26.7 | 2.9 | 10.3 | 31.2 | 53.4 | 73.1 | 15.7 |
| 26.7 to 27.6 | 1.0 | 4.3 | 11.8 | 20.9 | 28.1 | 7.8 |
| 27.6 to 28.5 | 0.1 | 0.8 | 2.0 | 3.1 | 5.1 | 1.4 |
| 30.2 to 31.0 | 1.4 | 4.7 | 14.2 | 28.9 | 40.6 | 9.1 |
| 31.0 to 31.9 | 0.4 | 1.2 | 4.1 | 8.4 | 13.0 | 2.9 |
| 31.9 to 32.8 | 0.4 | 1.4 | 4.2 | 8.0 | 10.5 | 3.1 |
| 32.8 to 33.6 | 0.5 | 2.0 | 5.6 | 12.3 | 16.6 | 2.8 |

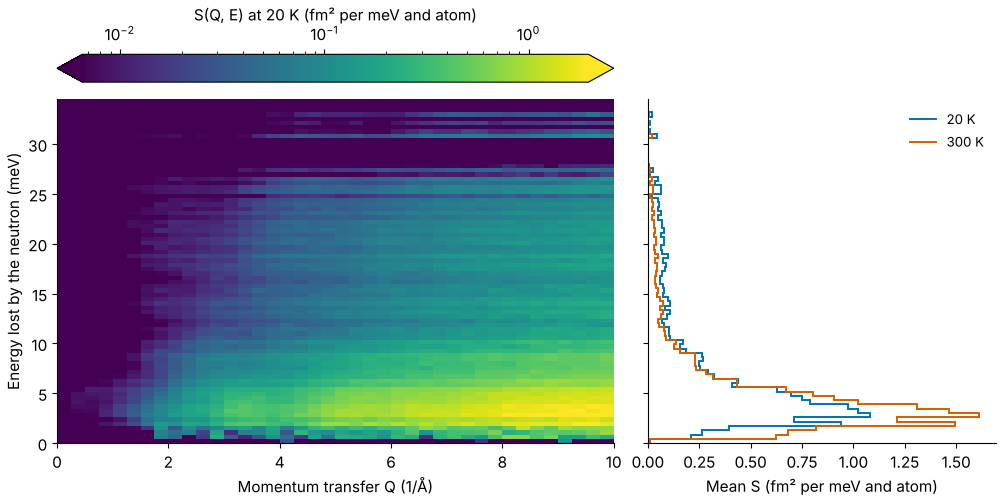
The coherent one-phonon scattering by a powder of S11 at 20 K (left, on a logarithmic scale), and its mean over Q from 2 to 10 1/Å at two temperatures (right). The speckle comes from sampling 100 vectors in each shell of Q.

These are the peaks of the mean spectrum at 20 K. A peak is a bin, 0.43 meV wide, that stands over three combined standard errors above the dip between it and any higher one. The search starts after the first bin that lies wholly above 0.1 THz, and at most the ten highest are listed.

| Energy (meV) | THz | S (fm² per meV and atom) | Standard error of S over ten batches of directions |
| --- | --- | --- | --- |
| 1.9 | 0.47 | 0.9416 | ±0.0126 |
| 2.8 | 0.68 | 1.0798 | ±0.0182 |
| 6.3 | 1.51 | 0.4387 | ±0.0051 |
| 10.1 | 2.45 | 0.1712 | ±0.0014 |
| 13.2 | 3.18 | 0.1055 | ±0.0020 |
| 14.0 | 3.39 | 0.1095 | ±0.0008 |
| 15.3 | 3.70 | 0.0794 | ±0.0010 |
| 17.9 | 4.33 | 0.0899 | ±0.0012 |
| 18.8 | 4.54 | 0.0989 | ±0.0010 |
| 20.0 | 4.85 | 0.0797 | ±0.0006 |

### Limits

As a test, six supercells were drawn from the harmonic phonons' own distribution of displacements, with zero-point motion. This is the rms force that the harmonic constants miss in them, as a share of the whole, at the first of 100, 300 and 600 K where it passes 40%. A large share need not shift an element's mean frequency much.

| T (K) | All atoms of S11 | Na | Ca | Cu | Br | Pd | Hg |
| --- | --- | --- | --- | --- | --- | --- | --- |
| 100 | 31% | 27% | 16% | 51% | 31% | 13% | 21% |
| 300 | 98% | 45% | 29% | 99% | 98% | 26% | 44% |

The bars cover the sampling alone. Incoherent scattering, absorption, scattering by several phonons and the modes' widths are left out, as is which Q and E an instrument can reach. For these phonons DFT's structure of S11 was relaxed afresh in the learned potential, which changed it by 1.3% in volume and up to 0.61 Å in an atom's place. The phonons are those of the result, which can differ from the search's structure too. In S11 98% of the rms force at 300 K isn't harmonic, so its values at that temperature and above are rough. For Cu in S11 51% of the rms force isn't harmonic at 100 K, so that element's motion is rough from there. No separate long-range electric term is added to the phonons, so the splitting of longitudinal from transverse optical modes is missing at Γ and rough near it. Neutrons are strongly absorbed by natural Hg, and that absorption is left out.

## Powder patterns and thermal motion of polymorph S11

DFT here is VASP in r²SCAN+rVV10.

The phonons here are calculated in the learned interatomic potential that was used for the structure search.

A powder pattern is how a laboratory would recognise the phase. The lines' places follow from the cell by Bragg's law, λ = 2d sin θ, and their strengths from the structure factor F = Σ f·exp(−2π² g·U·g)·exp(2πi g·r), summed over the atoms. Here g is the reciprocal vector of length 1/d, r an atom's place, U its tensor of mean square displacements, and f its scattering strength. For X-rays f starts at the atomic number and falls with sin θ/λ, and for neutrons it's a fixed length, which doesn't grow with the atomic number. Both come from standard tables for neutral, natural atoms. The wavelength is set to λ = 1.5406 Å (copper Kα₁) throughout.

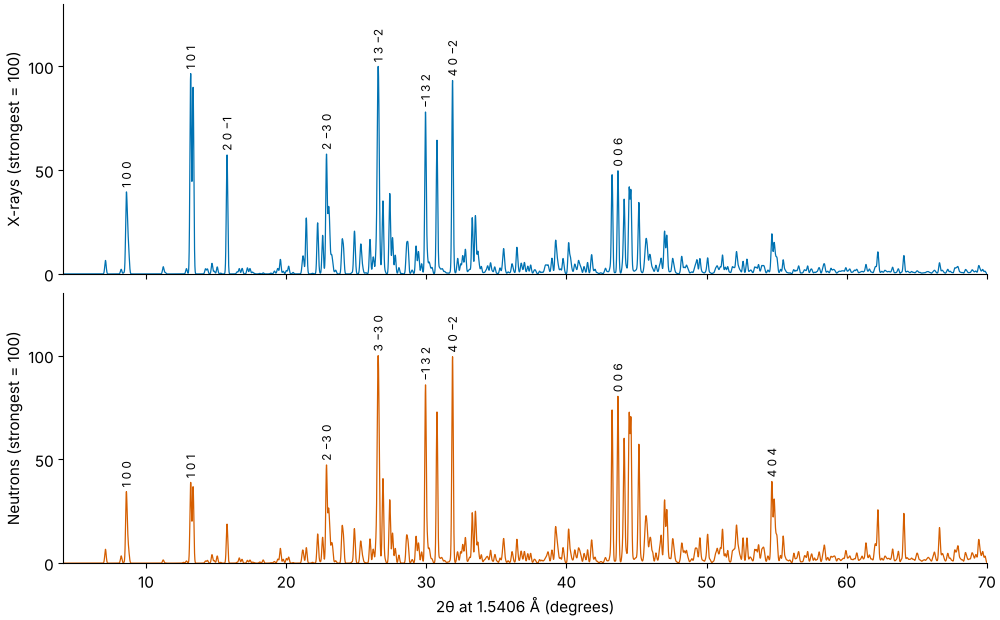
The calculated powder pattern of S11, for X-rays (top) and neutrons (bottom). Lines are given a full width of 0.12°, and some strong peaks are labelled, in the conventional cell of S11, by the reflection that adds the most at their top.

### Polymorph S11

DFT's static cell, in P1, has a = 11.899, b = 12.396 and c = 14.004 Å, with α = 105.9°, β = 105.6° and γ = 110.5°. The thermal strain comes from the learned potential's phonons in twelve strained cells. To first order it is the elastic compliance times Σ E·γ/V, where E is a mode's energy with its zero-point part, γ its Grüneisen tensor and V the volume. At 300 K that gives 0.74%, 1.18% and 0.66% along a, b and c. The cell then has a = 11.987, b = 12.543 and c = 14.096 Å, with α = 105.8°, β = 105.4° and γ = 110.6°, which is 2.8% larger in volume. The fractional coordinates are left as DFT's.

#### Thermal motion

An atom of mass m has U = Σ E·e·e*/(m·ω²), averaged over the mesh's wave vectors and summed over the branches, where E is a mode's energy with its zero-point part and e the atom's part of its eigenvector. These come from the learned potential's harmonic phonons, on a mesh of 8×6×6. A finite mesh misses a little of the longest waves' motion. At 300 K the distinct sites have the following, in Å², with B = 8π²U for the mean.

| Element and Wyckoff letter | x | y | z | Least U | Middle | Greatest | Mean U | B |
| --- | --- | --- | --- | --- | --- | --- | --- | --- |
| Na a | 0.8802 | 0.0697 | 0.8579 | 0.0264 | 0.0360 | 0.0526 | 0.0383 | 3.03 |
| Na a | 0.8688 | 0.4009 | 0.8629 | 0.0260 | 0.0359 | 0.0486 | 0.0368 | 2.90 |
| Na a | 0.7210 | 0.5731 | 0.5181 | 0.0284 | 0.0380 | 0.0383 | 0.0349 | 2.76 |
| Na a | 0.3689 | 0.5549 | 0.8359 | 0.0236 | 0.0424 | 0.0501 | 0.0387 | 3.06 |
| Na a | 0.7191 | 0.9026 | 0.5130 | 0.0243 | 0.0349 | 0.0442 | 0.0344 | 2.72 |
| Na a | 0.7162 | 0.2265 | 0.5103 | 0.0264 | 0.0334 | 0.0486 | 0.0361 | 2.85 |
| Na a | 0.8819 | 0.7332 | 0.8535 | 0.0247 | 0.0343 | 0.0525 | 0.0372 | 2.94 |
| Na a | 0.5620 | 0.0689 | 0.1768 | 0.0288 | 0.0328 | 0.0383 | 0.0333 | 2.63 |
| Na a | 0.5592 | 0.4112 | 0.1712 | 0.0303 | 0.0316 | 0.0427 | 0.0349 | 2.75 |
| Ca a | 0.5560 | 0.7349 | 0.1850 | 0.0199 | 0.0211 | 0.0288 | 0.0233 | 1.84 |
| Cu a | 0.3258 | 0.8887 | 0.5090 | 0.0304 | 0.0377 | 0.0840 | 0.0507 | 4.00 |
| Cu a | 0.5657 | 0.1888 | 0.8945 | 0.0324 | 0.0411 | 0.1014 | 0.0583 | 4.60 |
| Cu a | 0.2072 | 0.1169 | 0.6851 | 0.0316 | 0.0423 | 0.0560 | 0.0433 | 3.42 |
| Cu a | 0.4274 | 0.3030 | 0.3298 | 0.0291 | 0.0462 | 0.0716 | 0.0490 | 3.87 |
| Cu a | 0.1888 | 0.7811 | 0.1815 | 0.0305 | 0.0491 | 0.2759 | 0.1185 | 9.36 |
| Cu a | 0.3096 | 0.5464 | 0.5020 | 0.0314 | 0.0486 | 0.0776 | 0.0525 | 4.15 |
| Cu a | 0.1829 | 0.4558 | 0.1853 | 0.0341 | 0.0426 | 0.0529 | 0.0432 | 3.41 |
| Cu a | 0.1795 | 0.3809 | 0.9571 | 0.0295 | 0.0489 | 0.1019 | 0.0601 | 4.74 |
| Cu a | 0.1941 | 0.1108 | 0.1838 | 0.0349 | 0.0379 | 0.0506 | 0.0411 | 3.25 |
| Br a | 0.9814 | 0.9852 | 0.0199 | 0.0243 | 0.0293 | 0.0330 | 0.0289 | 2.28 |
| Br a | 0.7673 | 0.1452 | 0.6880 | 0.0199 | 0.0252 | 0.0313 | 0.0255 | 2.01 |
| Br a | 0.4580 | 0.7787 | 0.5147 | 0.0200 | 0.0265 | 0.0331 | 0.0265 | 2.09 |
| Br a | 0.9881 | 0.9800 | 0.5338 | 0.0223 | 0.0302 | 0.0743 | 0.0423 | 3.34 |
| Br a | 0.9997 | 0.3260 | 0.0125 | 0.0233 | 0.0303 | 0.0339 | 0.0292 | 2.30 |
| Br a | 0.7725 | 0.4707 | 0.6831 | 0.0216 | 0.0233 | 0.0312 | 0.0254 | 2.00 |
| Br a | 0.4617 | 0.1194 | 0.5282 | 0.0225 | 0.0274 | 0.0316 | 0.0271 | 2.14 |
| Br a | 0.9846 | 0.3250 | 0.5351 | 0.0289 | 0.0335 | 0.0661 | 0.0428 | 3.38 |
| Br a | 0.9780 | 0.6593 | 0.0277 | 0.0284 | 0.0294 | 0.0376 | 0.0318 | 2.51 |
| Br a | 0.7695 | 0.8135 | 0.6830 | 0.0196 | 0.0229 | 0.0289 | 0.0238 | 1.88 |
| Br a | 0.4493 | 0.4442 | 0.4965 | 0.0247 | 0.0290 | 0.0414 | 0.0317 | 2.50 |
| Br a | 0.9971 | 0.6659 | 0.5546 | 0.0234 | 0.0369 | 0.0603 | 0.0402 | 3.17 |
| Br a | 0.3198 | 0.6590 | 0.6746 | 0.0185 | 0.0307 | 0.0447 | 0.0313 | 2.47 |
| Br a | 0.1342 | 0.8032 | 0.3467 | 0.0226 | 0.0331 | 0.0381 | 0.0313 | 2.47 |
| Br a | 0.8077 | 0.4623 | 0.1595 | 0.0248 | 0.0343 | 0.0716 | 0.0436 | 3.44 |
| Br a | 0.3163 | 0.6703 | 0.2185 | 0.0228 | 0.0272 | 0.0586 | 0.0362 | 2.86 |
| Br a | 0.3185 | 0.9904 | 0.6868 | 0.0180 | 0.0314 | 0.0382 | 0.0292 | 2.31 |
| Br a | 0.1356 | 0.1436 | 0.3420 | 0.0271 | 0.0314 | 0.0377 | 0.0321 | 2.53 |
| Br a | 0.7870 | 0.7867 | 0.1432 | 0.0266 | 0.0286 | 0.0647 | 0.0400 | 3.16 |
| Br a | 0.3188 | 0.9963 | 0.2097 | 0.0246 | 0.0265 | 0.0733 | 0.0415 | 3.27 |
| Br a | 0.2908 | 0.3122 | 0.6670 | 0.0214 | 0.0330 | 0.0398 | 0.0314 | 2.48 |
| Br a | 0.1236 | 0.4650 | 0.3396 | 0.0229 | 0.0293 | 0.0367 | 0.0296 | 2.34 |
| Br a | 0.7956 | 0.1262 | 0.1397 | 0.0289 | 0.0361 | 0.0718 | 0.0456 | 3.60 |
| Br a | 0.2956 | 0.3189 | 0.1793 | 0.0206 | 0.0259 | 0.0302 | 0.0256 | 2.02 |
| Br a | 0.6381 | 0.3167 | 0.3458 | 0.0230 | 0.0261 | 0.0355 | 0.0282 | 2.23 |
| Br a | 0.4168 | 0.4824 | 0.0164 | 0.0210 | 0.0252 | 0.0287 | 0.0249 | 1.97 |
| Br a | 0.1324 | 0.1551 | 0.8333 | 0.0220 | 0.0267 | 0.0365 | 0.0284 | 2.24 |
| Br a | 0.6328 | 0.3865 | 0.8907 | 0.0259 | 0.0335 | 0.0426 | 0.0340 | 2.69 |
| Br a | 0.6567 | 0.6555 | 0.3467 | 0.0196 | 0.0254 | 0.0477 | 0.0309 | 2.44 |
| Br a | 0.4546 | 0.8108 | 0.0141 | 0.0225 | 0.0252 | 0.0280 | 0.0252 | 1.99 |
| Br a | 0.1123 | 0.4812 | 0.8313 | 0.0239 | 0.0289 | 0.0307 | 0.0278 | 2.20 |
| Br a | 0.6165 | 0.6725 | 0.8282 | 0.0216 | 0.0224 | 0.0777 | 0.0405 | 3.20 |
| Br a | 0.6607 | 0.9869 | 0.3440 | 0.0199 | 0.0233 | 0.0511 | 0.0314 | 2.48 |
| Br a | 0.4598 | 0.1559 | 0.0177 | 0.0231 | 0.0260 | 0.0334 | 0.0275 | 2.17 |
| Br a | 0.1339 | 0.8157 | 0.8398 | 0.0275 | 0.0336 | 0.0364 | 0.0325 | 2.57 |
| Br a | 0.6174 | 0.0193 | 0.8475 | 0.0235 | 0.0276 | 0.0425 | 0.0312 | 2.46 |
| Pd a | 0.5436 | 0.0749 | 0.6899 | 0.0185 | 0.0207 | 0.0227 | 0.0206 | 1.63 |
| Pd a | 0.5431 | 0.7375 | 0.6798 | 0.0173 | 0.0209 | 0.0248 | 0.0210 | 1.66 |
| Hg a | 0.5316 | 0.3824 | 0.6829 | 0.0210 | 0.0373 | 0.0454 | 0.0346 | 2.73 |
| Hg a | 0.9666 | 0.9258 | 0.3352 | 0.0314 | 0.0470 | 0.0541 | 0.0442 | 3.49 |
| Hg a | 0.9265 | 0.2299 | 0.3379 | 0.0314 | 0.0414 | 0.0523 | 0.0417 | 3.29 |
| Hg a | 0.9262 | 0.5695 | 0.3575 | 0.0251 | 0.0426 | 0.0535 | 0.0404 | 3.19 |
| Hg a | 0.2038 | 0.7177 | 0.9903 | 0.0236 | 0.0420 | 0.0690 | 0.0449 | 3.54 |
| Hg a | 0.2047 | 0.0542 | 0.9813 | 0.0280 | 0.0376 | 0.0699 | 0.0452 | 3.56 |

| T (K) | Mean U of Na | Mean U of Ca | Mean U of Cu | Mean U of Br | Mean U of Pd | Mean U of Hg |
| --- | --- | --- | --- | --- | --- | --- |
| 0 | 0.0062 | 0.0033 | 0.0047 | 0.0031 | 0.0019 | 0.0024 |
| 100 | 0.0135 | 0.0085 | 0.0197 | 0.0111 | 0.0072 | 0.0141 |
| 200 | 0.0245 | 0.0158 | 0.0384 | 0.0215 | 0.0140 | 0.0279 |
| 300 | 0.0361 | 0.0233 | 0.0574 | 0.0321 | 0.0208 | 0.0418 |
| 400 | 0.0478 | 0.0308 | 0.0764 | 0.0427 | 0.0277 | 0.0557 |
| 600 | 0.0713 | 0.0460 | 0.1145 | 0.0639 | 0.0415 | 0.0835 |
| 900 | 0.1067 | 0.0689 | 0.1717 | 0.0958 | 0.0621 | 0.1253 |

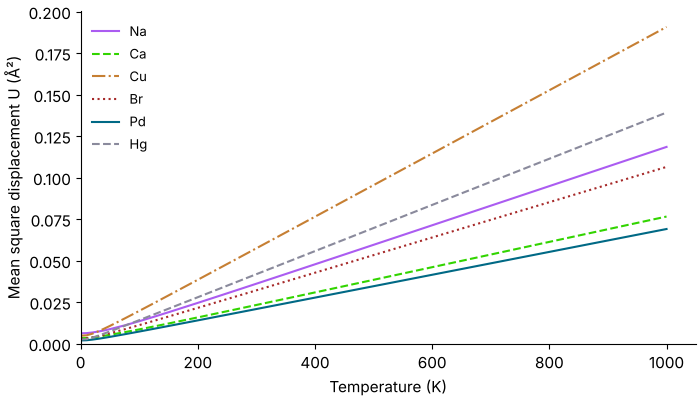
The harmonic mean square displacement along one direction in S11, averaged over directions and over each element's atoms. What remains at 0 K is zero-point motion.

#### The strongest X-ray line, worked through

For 1 0 1, d = 6.7088 Å, so 2θ = 13.19° and sin θ/λ = 0.0745 per Å. Each element's sum is over its atoms in the calculated cell of 63, and holds their phases and thermal factors.

| Element | f (electrons) | Sum, real part | Imaginary part |
| --- | --- | --- | --- |
| Na | 10.18 | 0.130 | −1.039 |
| Ca | 18.24 | −0.056 | −0.990 |
| Cu | 27.86 | −0.589 | −0.335 |
| Br | 33.50 | 0.095 | −0.819 |
| Pd | 44.35 | 0.270 | 1.963 |
| Hg | 77.69 | 0.327 | 5.664 |

Adding f times each sum gives |F| = 462.3 electrons. The line's strength is |F|² times the number of equivalent reflections, 2, times the Lorentz and polarisation factor (1 + cos²2θ)/(sin²θ·cos θ) = 148.7. Neutrons have the same form without the factor 1 + cos²2θ.

#### Lines

From 2θ = 3.1° to 70°, 419 distinct reflections reach 1% of the strongest for X-rays or for neutrons. These are the 150 strongest. Reflections that overlap are listed apart.

| h k l | d (Å) | 2θ (°) | Equivalents | X-ray F (electrons) | X-ray strength (strongest = 100) | Neutron F (fm) | Neutron strength (strongest = 100) |
| --- | --- | --- | --- | --- | --- | --- | --- |
| 0 0 1 | 12.4253 | 7.11 | 2 | 64.9 | 6.9 | 15.4 | 6.8 |
| 0 1 0 | 10.7359 | 8.23 | 2 | 44.2 | 2.4 | 12.9 | 3.6 |
| 1 0 0 | 10.2802 | 8.59 | 2 | 182.8 | 37.1 | 40.8 | 32.7 |
| 1 0 −1 | 10.1743 | 8.68 | 2 | 128.0 | 17.8 | 22.8 | 10.0 |
| 1 −1 0 | 10.0707 | 8.77 | 2 | 91.9 | 9.0 | 15.4 | 4.4 |
| −1 1 1 | 7.8736 | 11.23 | 2 | 75.2 | 3.7 | 11.7 | 1.6 |
| 1 0 1 | 6.7088 | 13.19 | 2 | 462.3 | 100.0 | 67.0 | 37.6 |
| 0 1 −2 | 6.6757 | 13.25 | 2 | 89.3 | 3.7 | 22.5 | 4.2 |
| 1 0 −2 | 6.6208 | 13.36 | 2 | 455.0 | 94.3 | 67.3 | 37.0 |
| 0 2 −1 | 5.8686 | 15.08 | 2 | 100.2 | 3.6 | 23.4 | 3.5 |
| 2 0 −1 | 5.6105 | 15.78 | 2 | 431.9 | 60.5 | 57.1 | 19.1 |
| 1 2 −1 | 4.5279 | 19.59 | 2 | 157.3 | 5.1 | 36.1 | 5.0 |
| 2 1 −2 | 4.3968 | 20.18 | 2 | 141.6 | 3.9 | 28.5 | 3.0 |
| 2 0 1 | 4.1928 | 21.17 | 2 | 177.2 | 5.6 | 38.8 | 5.0 |
| 1 −3 1 | 4.1794 | 21.24 | 2 | 183.5 | 5.9 | 28.7 | 2.7 |
| 0 0 3 | 4.1418 | 21.44 | 2 | 392.6 | 26.6 | 45.2 | 6.6 |
| 1 −3 0 | 3.9932 | 22.24 | 2 | 319.4 | 16.3 | 41.7 | 5.2 |
| −3 1 1 | 3.9932 | 22.24 | 2 | 230.5 | 8.5 | 51.3 | 7.9 |
| 1 −3 2 | 3.9301 | 22.61 | 2 | 351.4 | 19.1 | 62.5 | 11.4 |
| 2 −3 0 | 3.8847 | 22.87 | 2 | 485.9 | 35.6 | 100.7 | 28.9 |
| 0 3 −1 | 3.8824 | 22.89 | 2 | 406.9 | 24.9 | 80.9 | 18.6 |
| 2 −3 1 | 3.8610 | 23.02 | 2 | 420.8 | 26.4 | 87.7 | 21.6 |
| 0 3 −2 | 3.8474 | 23.10 | 2 | 354.5 | 18.6 | 67.2 | 12.6 |
| 1 −2 3 | 3.8263 | 23.23 | 2 | 230.8 | 7.8 | 51.8 | 7.4 |
| 1 −1 3 | 3.8132 | 23.31 | 2 | 170.0 | 4.2 | 41.7 | 4.8 |
| 3 0 −1 | 3.7062 | 23.99 | 2 | 336.5 | 15.5 | 79.2 | 16.3 |
| 3 0 −2 | 3.6912 | 24.09 | 2 | 298.5 | 12.1 | 66.6 | 11.4 |
| 0 3 0 | 3.5786 | 24.86 | 2 | 348.1 | 15.4 | 75.7 | 13.9 |
| −2 3 1 | 3.5714 | 24.91 | 2 | 267.7 | 9.0 | 43.5 | 4.6 |
| 2 −3 2 | 3.5169 | 25.30 | 2 | 231.7 | 6.6 | 50.8 | 6.1 |
| −1 3 1 | 3.5109 | 25.35 | 2 | 277.0 | 9.3 | 47.1 | 5.2 |
| 3 0 0 | 3.4267 | 25.98 | 2 | 268.4 | 8.3 | 47.9 | 5.1 |
| 1 −3 3 | 3.4262 | 25.99 | 2 | 267.4 | 8.3 | 49.5 | 5.5 |
| 1 0 3 | 3.3983 | 26.20 | 2 | 239.0 | 6.5 | 50.2 | 5.5 |
| 1 0 −4 | 3.3714 | 26.42 | 2 | 245.2 | 6.7 | 57.4 | 7.1 |
| 3 −3 0 | 3.3569 | 26.53 | 2 | 693.8 | 53.2 | 149.8 | 48.1 |
| 2 0 2 | 3.3544 | 26.55 | 2 | 467.9 | 24.2 | 115.9 | 28.7 |
| 1 3 −2 | 3.3465 | 26.62 | 2 | 758.0 | 63.1 | 163.8 | 57.1 |
| 1 2 −4 | 3.3212 | 26.82 | 2 | 182.1 | 3.6 | 31.8 | 2.1 |
| 2 0 −4 | 3.3104 | 26.91 | 2 | 581.8 | 36.3 | 140.1 | 40.9 |
| 1 3 −1 | 3.2554 | 27.37 | 2 | 430.9 | 19.2 | 89.8 | 16.3 |
| −3 3 1 | 3.2513 | 27.41 | 2 | 471.5 | 22.9 | 90.1 | 16.3 |
| 3 −3 1 | 3.2302 | 27.59 | 2 | 424.1 | 18.3 | 85.7 | 14.6 |
| 1 3 −3 | 3.2078 | 27.79 | 2 | 307.0 | 9.4 | 60.2 | 7.1 |
| 2 −2 3 | 3.1787 | 28.05 | 2 | 180.8 | 3.2 | 45.1 | 3.9 |
| 0 3 1 | 3.1192 | 28.59 | 2 | 375.9 | 13.3 | 81.3 | 12.3 |
| −2 3 2 | 3.1085 | 28.70 | 2 | 365.4 | 12.5 | 63.9 | 7.5 |
| 2 −3 3 | 3.0489 | 29.27 | 2 | 364.3 | 11.9 | 77.1 | 10.6 |
| 0 3 −4 | 3.0311 | 29.44 | 2 | 348.1 | 10.7 | 73.1 | 9.4 |
| 3 0 1 | 3.0086 | 29.67 | 2 | 208.7 | 3.8 | 51.2 | 4.5 |
| 1 3 0 | 2.9830 | 29.93 | 2 | 296.0 | 7.5 | 52.2 | 4.6 |
| −1 3 2 | 2.9814 | 29.95 | 2 | 925.7 | 73.2 | 217.9 | 80.8 |
| 3 0 −4 | 2.9690 | 30.07 | 2 | 224.1 | 4.3 | 66.7 | 7.5 |
| −4 1 1 | 2.9567 | 30.20 | 2 | 237.4 | 4.7 | 57.7 | 5.6 |
| 1 −3 4 | 2.9039 | 30.77 | 2 | 904.8 | 66.0 | 210.4 | 71.6 |
| 4 0 −2 | 2.8053 | 31.88 | 2 | 1138.3 | 96.7 | 257.0 | 100.0 |
| 2 3 −3 | 2.7569 | 32.45 | 2 | 252.0 | 4.6 | 57.7 | 4.9 |
| 4 0 −1 | 2.7445 | 32.60 | 2 | 353.9 | 8.9 | 77.8 | 8.8 |
| 4 0 −3 | 2.7283 | 32.80 | 2 | 391.6 | 10.8 | 87.8 | 11.1 |
| 1 0 4 | 2.6898 | 33.28 | 2 | 648.2 | 28.6 | 133.0 | 24.7 |
| 1 0 −5 | 2.6727 | 33.50 | 2 | 612.0 | 25.1 | 122.1 | 20.6 |
| 0 3 2 | 2.6685 | 33.56 | 2 | 255.7 | 4.4 | 53.7 | 4.0 |
| 2 3 −1 | 2.6603 | 33.66 | 2 | 287.6 | 5.5 | 58.4 | 4.7 |
| −2 3 3 | 2.6581 | 33.69 | 2 | 290.6 | 5.6 | 63.2 | 5.5 |
| −4 3 2 | 2.6514 | 33.78 | 2 | 234.6 | 3.6 | 38.1 | 2.0 |
| 2 −3 4 | 2.6059 | 34.39 | 2 | 237.6 | 3.6 | 40.3 | 2.1 |
| 0 3 −5 | 2.5913 | 34.59 | 2 | 237.0 | 3.5 | 53.2 | 3.7 |
| −1 3 3 | 2.5252 | 35.52 | 2 | 435.4 | 11.2 | 91.8 | 10.4 |
| 0 0 5 | 2.4851 | 36.12 | 2 | 268.0 | 4.1 | 61.5 | 4.5 |
| 1 −3 5 | 2.4622 | 36.46 | 2 | 468.2 | 12.2 | 95.3 | 10.7 |
| −4 3 3 | 2.4416 | 36.78 | 2 | 284.3 | 4.4 | 61.1 | 4.3 |
| 2 3 −5 | 2.3997 | 37.45 | 2 | 287.4 | 4.3 | 64.4 | 4.7 |
| 1 3 2 | 2.3107 | 38.95 | 2 | 302.9 | 4.4 | 58.4 | 3.6 |
| 4 0 −5 | 2.3079 | 39.00 | 2 | 304.9 | 4.5 | 58.3 | 3.6 |
| 3 3 −2 | 2.2969 | 39.19 | 2 | 271.9 | 3.5 | 71.8 | 5.3 |
| −3 3 4 | 2.2948 | 39.23 | 2 | 410.1 | 8.0 | 84.3 | 7.3 |
| −5 3 2 | 2.2940 | 39.24 | 2 | 309.8 | 4.5 | 65.8 | 4.5 |
| 0 3 3 | 2.2879 | 39.35 | 2 | 254.5 | 3.0 | 68.2 | 4.8 |
| 2 0 4 | 2.2839 | 39.42 | 2 | 240.3 | 2.7 | 58.1 | 3.5 |
| 3 −3 4 | 2.2654 | 39.76 | 2 | 366.5 | 6.2 | 73.5 | 5.5 |
| 1 3 −6 | 2.2441 | 40.15 | 2 | 538.4 | 13.1 | 118.8 | 14.0 |
| 2 3 1 | 2.2203 | 40.60 | 2 | 266.1 | 3.1 | 66.0 | 4.2 |
| 3 0 −6 | 2.2069 | 40.86 | 2 | 349.6 | 5.3 | 74.2 | 5.3 |
| −4 3 4 | 2.2023 | 40.95 | 2 | 279.5 | 3.4 | 68.9 | 4.5 |
| 5 0 −1 | 2.1737 | 41.51 | 2 | 372.5 | 5.8 | 83.6 | 6.5 |
| 5 0 −4 | 2.1586 | 41.81 | 2 | 353.0 | 5.1 | 80.5 | 6.0 |
| 2 −6 2 | 2.0897 | 43.26 | 2 | 1149.5 | 50.3 | 293.9 | 75.1 |
| 0 0 6 | 2.0709 | 43.67 | 2 | 1131.4 | 47.7 | 294.6 | 74.2 |
| 2 −6 1 | 2.0697 | 43.70 | 2 | 329.9 | 4.1 | 91.3 | 7.1 |
| 5 0 0 | 2.0560 | 44.01 | 2 | 341.2 | 4.3 | 81.9 | 5.7 |
| 3 3 0 | 2.0509 | 44.12 | 2 | 961.0 | 33.7 | 254.1 | 54.2 |
| −5 3 4 | 2.0353 | 44.48 | 2 | 1011.9 | 36.7 | 274.7 | 62.5 |
| 5 0 −5 | 2.0349 | 44.49 | 2 | 328.4 | 3.9 | 81.8 | 5.5 |
| 5 −3 2 | 2.0297 | 44.61 | 2 | 1059.2 | 39.9 | 284.5 | 66.6 |
| 3 3 −6 | 2.0056 | 45.17 | 2 | 966.6 | 32.3 | 262.5 | 55.5 |
| 2 3 2 | 1.9879 | 45.60 | 2 | 403.6 | 5.5 | 109.2 | 9.4 |
| 3 −3 5 | 1.9851 | 45.66 | 2 | 356.1 | 4.3 | 86.2 | 5.9 |
| 3 −6 3 | 1.9843 | 45.69 | 2 | 494.6 | 8.2 | 113.5 | 10.2 |
| 0 3 4 | 1.9819 | 45.74 | 2 | 401.7 | 5.4 | 92.2 | 6.7 |
| 1 −6 4 | 1.9798 | 45.80 | 2 | 465.6 | 7.3 | 104.9 | 8.7 |
| −2 3 5 | 1.9745 | 45.92 | 2 | 439.0 | 6.4 | 96.1 | 7.2 |
| −4 3 5 | 1.9704 | 46.03 | 2 | 230.0 | 1.8 | 75.2 | 4.4 |
| 2 −6 4 | 1.9651 | 46.16 | 2 | 223.7 | 1.6 | 70.5 | 3.9 |
| 4 −3 4 | 1.9560 | 46.38 | 2 | 297.1 | 2.9 | 70.5 | 3.8 |
| 3 0 4 | 1.9457 | 46.64 | 2 | 338.7 | 3.7 | 87.9 | 5.9 |
| 2 −3 6 | 1.9408 | 46.77 | 2 | 438.6 | 6.1 | 108.7 | 9.0 |
| 0 3 −7 | 1.9319 | 47.00 | 2 | 393.7 | 4.9 | 86.7 | 5.7 |
| 4 3 −2 | 1.9315 | 47.01 | 2 | 647.6 | 13.2 | 164.8 | 20.4 |
| −6 3 3 | 1.9258 | 47.16 | 2 | 586.8 | 10.8 | 137.9 | 14.2 |
| 6 −3 0 | 1.9255 | 47.16 | 2 | 474.8 | 7.1 | 108.9 | 8.9 |
| 3 0 −7 | 1.9221 | 47.25 | 2 | 240.8 | 1.8 | 71.6 | 3.8 |
| 4 3 −5 | 1.9101 | 47.57 | 2 | 381.0 | 4.5 | 88.3 | 5.8 |
| 5 0 1 | 1.9089 | 47.60 | 2 | 278.8 | 2.4 | 74.9 | 4.1 |
| −2 6 1 | 1.8858 | 48.22 | 2 | 413.9 | 5.1 | 75.8 | 4.1 |
| 0 6 −5 | 1.8503 | 49.20 | 2 | 271.1 | 2.1 | 74.4 | 3.9 |
| −6 3 4 | 1.8395 | 49.51 | 2 | 319.3 | 2.9 | 84.8 | 5.0 |
| 3 3 −7 | 1.8388 | 49.53 | 2 | 370.3 | 3.8 | 89.9 | 5.6 |
| 1 6 −3 | 1.8208 | 50.05 | 2 | 256.0 | 1.8 | 72.2 | 3.5 |
| 5 −6 1 | 1.8197 | 50.09 | 2 | 328.6 | 3.0 | 93.6 | 5.9 |
| −3 6 2 | 1.7972 | 50.76 | 2 | 279.9 | 2.1 | 80.5 | 4.3 |
| −5 6 1 | 1.7901 | 50.97 | 2 | 266.3 | 1.9 | 75.3 | 3.7 |
| −4 6 2 | 1.7857 | 51.11 | 2 | 274.4 | 2.0 | 77.9 | 4.0 |
| 1 3 4 | 1.7846 | 51.14 | 2 | 503.4 | 6.6 | 128.7 | 10.8 |
| −3 3 6 | 1.7727 | 51.51 | 2 | 369.0 | 3.5 | 95.0 | 5.8 |
| 4 −6 4 | 1.7584 | 51.96 | 2 | 270.1 | 1.8 | 85.7 | 4.7 |
| 5 0 2 | 1.7534 | 52.12 | 2 | 439.8 | 4.8 | 109.2 | 7.5 |
| 3 −3 6 | 1.7524 | 52.15 | 2 | 496.7 | 6.2 | 127.7 | 10.3 |
| 0 6 −6 | 1.7490 | 52.26 | 2 | 301.8 | 2.3 | 93.2 | 5.5 |
| 1 3 −8 | 1.7383 | 52.61 | 2 | 485.3 | 5.8 | 134.0 | 11.2 |
| 5 0 −7 | 1.7299 | 52.88 | 2 | 422.6 | 4.3 | 107.5 | 7.1 |
| 6 0 0 | 1.7134 | 53.43 | 2 | 343.6 | 2.8 | 94.2 | 5.4 |
| 5 3 −4 | 1.7050 | 53.72 | 2 | 331.9 | 2.6 | 97.9 | 5.8 |
| 6 0 −6 | 1.6957 | 54.04 | 2 | 316.3 | 2.3 | 85.9 | 4.4 |
| 6 −6 0 | 1.6785 | 54.64 | 2 | 645.8 | 9.4 | 176.5 | 18.3 |
| 4 0 4 | 1.6772 | 54.68 | 2 | 703.6 | 11.1 | 193.1 | 21.8 |
| 2 6 −4 | 1.6732 | 54.82 | 2 | 781.1 | 13.6 | 214.5 | 26.8 |
| −1 6 2 | 1.6705 | 54.92 | 2 | 521.6 | 6.0 | 130.9 | 10.0 |
| −3 6 3 | 1.6676 | 55.02 | 2 | 494.0 | 5.4 | 122.8 | 8.7 |
| 4 0 −8 | 1.6552 | 55.47 | 2 | 554.6 | 6.7 | 148.3 | 12.6 |
| 5 3 −6 | 1.6345 | 56.23 | 2 | 245.6 | 1.3 | 82.0 | 3.8 |
| 6 −3 3 | 1.6088 | 57.22 | 2 | 392.2 | 3.1 | 88.3 | 4.3 |
| 2 −6 7 | 1.5790 | 58.40 | 2 | 289.7 | 1.6 | 82.1 | 3.6 |
| 4 0 5 | 1.5094 | 61.37 | 2 | 342.0 | 2.0 | 87.9 | 3.8 |
| 3 6 −6 | 1.4940 | 62.08 | 2 | 390.7 | 2.6 | 108.3 | 5.7 |
| −2 6 4 | 1.4907 | 62.23 | 2 | 701.5 | 8.2 | 203.9 | 20.0 |
| −7 6 3 | 1.4680 | 63.30 | 2 | 310.8 | 1.6 | 86.0 | 3.5 |
| 7 −6 2 | 1.4598 | 63.70 | 2 | 359.0 | 2.1 | 102.8 | 4.9 |
| 2 −6 8 | 1.4519 | 64.08 | 2 | 705.7 | 7.8 | 211.8 | 20.6 |
| 8 0 −4 | 1.4026 | 66.62 | 2 | 586.0 | 5.0 | 185.9 | 15.0 |
| 3 6 0 | 1.3527 | 69.42 | 2 | 463.1 | 2.8 | 138.8 | 7.9 |

### Limits

As a test, six supercells were drawn from the harmonic phonons' own distribution of displacements, with zero-point motion. This is the rms force that the harmonic constants miss in them, as a share of the whole, at the first of 100, 300 and 600 K where it passes 40%. A large share need not shift an element's mean frequency much.

| T (K) | All atoms of S11 | Na | Ca | Cu | Br | Pd | Hg |
| --- | --- | --- | --- | --- | --- | --- | --- |
| 100 | 31% | 27% | 16% | 51% | 31% | 13% | 21% |
| 300 | 98% | 45% | 29% | 99% | 98% | 26% | 44% |

Texture, absorption, anomalous scattering and diffuse scattering are left out. The peaks' angles have no error bar, since the learned potential's relaxed structure is too far from DFT's for their lines to be compared. Neutrons are strongly absorbed by natural Hg, and that absorption is left out. For these phonons DFT's structure of S11 was relaxed afresh in the learned potential, which changed it by 1.3% in volume and up to 0.61 Å in an atom's place. Only the thermal motion and expansion come from the result, which can differ from the search's structure too. In S11 98% of the rms force at 300 K isn't harmonic, so its values at that temperature and above are rough. For Cu in S11 51% of the rms force isn't harmonic at 100 K, so that element's motion is rough from there. No separate long-range electric term is added to the phonons, so the splitting of longitudinal from transverse optical modes is missing at Γ and rough near it.

## Local structure and the atoms' vibrations of polymorph S11

The phonons here are calculated in the learned interatomic potential that was used for the structure search.

Total scattering and X-ray absorption fine structure see distances between atoms, blurred by vibration. Neighbours tend to move together, so the blur is less than their separate motions would give. For two atoms joined by the unit vector d, the mean square relative displacement is σ² = d·U₁·d + d·U₂·d − 2⟨(d·u₁)(d·u₂)⟩, where U is an atom's own mean square displacement and the last term is summed over all the phonons with their phases.

### Polymorph S11

The phonons are the learned potential's, from a supercell of 252 atoms and a mesh of 8×6×6 wave vectors. Distances are those of its static structure, with no thermal expansion.

#### Near contacts

Each row is a set of contacts that symmetry makes equal, in the first shell of its two elements. Two elements are listed if their shortest distance is within 1.25 times the larger of their nearest-neighbour distances. A shell ends at the widest gap in their distances that begins within 1.35 times the shortest. σ² is in Å². The last column is the share of the two atoms' separate motion at 300 K that their moving together removes.

| Pair | Length (Å) | In the primitive cell | σ² at 20 K | σ² at 100 K | σ² at 200 K | σ² at 300 K | σ² at 450 K | σ² at 600 K | Correlation |
| --- | --- | --- | --- | --- | --- | --- | --- | --- | --- |
| Na–Cu | 3.270 | 1 | 0.0090 | 0.0169 | 0.0304 | 0.0447 | 0.0663 | 0.0881 | 50% |
| Na–Cu | 3.408 | 1 | 0.0098 | 0.0198 | 0.0363 | 0.0535 | 0.0796 | 0.1058 | 40% |
| Na–Cu | 3.558 | 1 | 0.0084 | 0.0170 | 0.0309 | 0.0454 | 0.0674 | 0.0896 | 30% |
| Na–Cu | 3.624 | 1 | 0.0086 | 0.0173 | 0.0315 | 0.0463 | 0.0688 | 0.0914 | 27% |
| Na–Cu | 3.783 | 1 | 0.0102 | 0.0224 | 0.0415 | 0.0613 | 0.0913 | 0.1215 | 30% |
| Na–Br | 2.808 | 1 | 0.0053 | 0.0066 | 0.0102 | 0.0144 | 0.0209 | 0.0276 | 75% |
| Na–Br | 2.827 | 1 | 0.0053 | 0.0068 | 0.0106 | 0.0150 | 0.0219 | 0.0290 | 71% |
| Na–Br | 2.833 | 1 | 0.0054 | 0.0069 | 0.0109 | 0.0155 | 0.0226 | 0.0299 | 70% |
| Na–Br | 2.836 | 1 | 0.0055 | 0.0073 | 0.0116 | 0.0166 | 0.0242 | 0.0320 | 72% |
| Na–Br | 2.847 | 1 | 0.0060 | 0.0076 | 0.0122 | 0.0174 | 0.0255 | 0.0338 | 75% |
| Na–Br | 2.848 | 1 | 0.0057 | 0.0077 | 0.0124 | 0.0178 | 0.0260 | 0.0344 | 68% |
| Na–Br | 2.862 | 1 | 0.0059 | 0.0078 | 0.0125 | 0.0178 | 0.0261 | 0.0345 | 63% |
| Na–Br | 2.866 | 1 | 0.0060 | 0.0079 | 0.0129 | 0.0184 | 0.0269 | 0.0356 | 74% |
| Na–Br | 2.869 | 1 | 0.0059 | 0.0080 | 0.0129 | 0.0185 | 0.0271 | 0.0359 | 71% |
| Na–Br | 2.875 | 1 | 0.0059 | 0.0080 | 0.0131 | 0.0187 | 0.0275 | 0.0363 | 73% |
| Na–Br | 2.878 | 1 | 0.0060 | 0.0080 | 0.0129 | 0.0184 | 0.0270 | 0.0357 | 74% |
| Na–Br | 2.887 | 1 | 0.0061 | 0.0084 | 0.0137 | 0.0196 | 0.0288 | 0.0381 | 67% |
| Na–Br | 2.890 | 1 | 0.0063 | 0.0088 | 0.0145 | 0.0208 | 0.0306 | 0.0405 | 66% |
| Na–Br | 2.891 | 1 | 0.0060 | 0.0081 | 0.0132 | 0.0189 | 0.0277 | 0.0367 | 70% |
| Na–Br | 2.895 | 1 | 0.0062 | 0.0085 | 0.0140 | 0.0201 | 0.0295 | 0.0391 | 72% |
| Na–Br | 2.896 | 1 | 0.0065 | 0.0088 | 0.0146 | 0.0210 | 0.0309 | 0.0409 | 58% |
| Na–Br | 2.899 | 1 | 0.0066 | 0.0090 | 0.0149 | 0.0214 | 0.0315 | 0.0417 | 74% |
| Na–Br | 2.899 | 1 | 0.0065 | 0.0088 | 0.0145 | 0.0208 | 0.0307 | 0.0406 | 64% |
| Na–Br | 2.906 | 1 | 0.0064 | 0.0089 | 0.0147 | 0.0211 | 0.0311 | 0.0411 | 61% |
| Na–Br | 2.913 | 1 | 0.0065 | 0.0090 | 0.0149 | 0.0215 | 0.0316 | 0.0419 | 65% |
| Na–Br | 2.915 | 1 | 0.0062 | 0.0089 | 0.0148 | 0.0212 | 0.0312 | 0.0413 | 64% |
| Na–Br | 2.921 | 1 | 0.0066 | 0.0096 | 0.0161 | 0.0232 | 0.0341 | 0.0452 | 57% |
| Na–Br | 2.922 | 1 | 0.0064 | 0.0089 | 0.0147 | 0.0212 | 0.0312 | 0.0413 | 67% |
| Na–Br | 2.925 | 1 | 0.0065 | 0.0097 | 0.0163 | 0.0235 | 0.0347 | 0.0459 | 64% |
| Na–Br | 2.925 | 1 | 0.0065 | 0.0096 | 0.0162 | 0.0233 | 0.0344 | 0.0455 | 67% |
| Na–Br | 2.931 | 1 | 0.0064 | 0.0089 | 0.0148 | 0.0212 | 0.0312 | 0.0413 | 64% |
| Na–Br | 2.931 | 1 | 0.0068 | 0.0100 | 0.0168 | 0.0243 | 0.0359 | 0.0476 | 59% |
| Na–Br | 2.933 | 1 | 0.0068 | 0.0104 | 0.0178 | 0.0258 | 0.0381 | 0.0504 | 58% |
| Na–Br | 2.933 | 1 | 0.0069 | 0.0097 | 0.0164 | 0.0236 | 0.0348 | 0.0461 | 63% |
| Na–Br | 2.935 | 1 | 0.0065 | 0.0098 | 0.0165 | 0.0239 | 0.0352 | 0.0467 | 61% |
| Na–Br | 2.943 | 1 | 0.0067 | 0.0098 | 0.0166 | 0.0239 | 0.0353 | 0.0467 | 66% |
| Na–Br | 2.943 | 1 | 0.0063 | 0.0091 | 0.0153 | 0.0220 | 0.0323 | 0.0428 | 55% |
| Na–Br | 2.947 | 1 | 0.0072 | 0.0106 | 0.0181 | 0.0263 | 0.0388 | 0.0514 | 63% |
| Na–Br | 2.962 | 1 | 0.0066 | 0.0100 | 0.0170 | 0.0246 | 0.0363 | 0.0481 | 61% |
| Na–Br | 2.966 | 1 | 0.0074 | 0.0109 | 0.0187 | 0.0272 | 0.0402 | 0.0533 | 54% |
| Na–Br | 2.969 | 1 | 0.0067 | 0.0100 | 0.0169 | 0.0244 | 0.0360 | 0.0477 | 55% |
| Na–Br | 2.981 | 1 | 0.0080 | 0.0124 | 0.0216 | 0.0315 | 0.0466 | 0.0618 | 49% |
| Na–Br | 2.982 | 1 | 0.0074 | 0.0119 | 0.0208 | 0.0302 | 0.0447 | 0.0593 | 56% |
| Na–Br | 2.988 | 1 | 0.0079 | 0.0123 | 0.0215 | 0.0313 | 0.0463 | 0.0614 | 58% |
| Na–Br | 2.989 | 1 | 0.0072 | 0.0114 | 0.0196 | 0.0285 | 0.0421 | 0.0559 | 52% |
| Na–Br | 3.007 | 1 | 0.0080 | 0.0122 | 0.0211 | 0.0308 | 0.0456 | 0.0605 | 54% |
| Na–Br | 3.014 | 1 | 0.0076 | 0.0116 | 0.0201 | 0.0292 | 0.0432 | 0.0573 | 52% |
| Na–Br | 3.015 | 1 | 0.0087 | 0.0142 | 0.0251 | 0.0367 | 0.0544 | 0.0723 | 46% |
| Na–Br | 3.016 | 1 | 0.0074 | 0.0114 | 0.0197 | 0.0286 | 0.0423 | 0.0561 | 45% |
| Na–Br | 3.023 | 1 | 0.0074 | 0.0122 | 0.0214 | 0.0312 | 0.0462 | 0.0613 | 46% |
| Na–Br | 3.041 | 1 | 0.0079 | 0.0134 | 0.0236 | 0.0345 | 0.0512 | 0.0680 | 49% |
| Na–Br | 3.041 | 1 | 0.0083 | 0.0140 | 0.0248 | 0.0363 | 0.0538 | 0.0714 | 47% |
| Na–Br | 3.053 | 1 | 0.0081 | 0.0139 | 0.0247 | 0.0361 | 0.0536 | 0.0711 | 40% |
| Na–Br | 3.075 | 1 | 0.0089 | 0.0155 | 0.0277 | 0.0407 | 0.0604 | 0.0802 | 45% |
| Na–Br | 3.087 | 1 | 0.0089 | 0.0155 | 0.0278 | 0.0408 | 0.0606 | 0.0805 | 36% |
| Na–Br | 3.092 | 1 | 0.0085 | 0.0150 | 0.0269 | 0.0394 | 0.0584 | 0.0776 | 35% |
| Na–Br | 3.113 | 1 | 0.0092 | 0.0164 | 0.0296 | 0.0434 | 0.0645 | 0.0857 | 38% |
| Na–Br | 3.116 | 1 | 0.0095 | 0.0169 | 0.0305 | 0.0448 | 0.0666 | 0.0885 | 38% |
| Na–Br | 3.142 | 1 | 0.0093 | 0.0180 | 0.0328 | 0.0483 | 0.0718 | 0.0954 | 35% |
| Ca–Br | 2.837 | 1 | 0.0032 | 0.0040 | 0.0060 | 0.0085 | 0.0123 | 0.0162 | 83% |
| Ca–Br | 2.846 | 1 | 0.0034 | 0.0042 | 0.0064 | 0.0090 | 0.0131 | 0.0173 | 78% |
| Ca–Br | 2.867 | 1 | 0.0035 | 0.0043 | 0.0067 | 0.0095 | 0.0138 | 0.0183 | 77% |
| Ca–Br | 2.879 | 1 | 0.0035 | 0.0044 | 0.0068 | 0.0095 | 0.0139 | 0.0183 | 78% |
| Ca–Br | 2.907 | 1 | 0.0037 | 0.0048 | 0.0075 | 0.0107 | 0.0156 | 0.0207 | 80% |
| Ca–Br | 2.971 | 1 | 0.0040 | 0.0055 | 0.0090 | 0.0129 | 0.0190 | 0.0251 | 72% |
| Cu–Cu | 2.778 | 1 | 0.0078 | 0.0187 | 0.0356 | 0.0528 | 0.0789 | 0.1050 | 47% |
| Cu–Br | 2.347 | 1 | 0.0024 | 0.0029 | 0.0042 | 0.0059 | 0.0086 | 0.0113 | 93% |
| Cu–Br | 2.362 | 1 | 0.0025 | 0.0031 | 0.0048 | 0.0067 | 0.0098 | 0.0129 | 87% |
| Cu–Br | 2.364 | 1 | 0.0026 | 0.0037 | 0.0059 | 0.0083 | 0.0122 | 0.0161 | 87% |
| Cu–Br | 2.367 | 1 | 0.0025 | 0.0030 | 0.0045 | 0.0062 | 0.0090 | 0.0119 | 89% |
| Cu–Br | 2.379 | 1 | 0.0027 | 0.0035 | 0.0054 | 0.0077 | 0.0112 | 0.0148 | 91% |
| Cu–Br | 2.386 | 1 | 0.0026 | 0.0031 | 0.0048 | 0.0068 | 0.0098 | 0.0129 | 89% |
| Cu–Br | 2.393 | 1 | 0.0027 | 0.0034 | 0.0053 | 0.0075 | 0.0110 | 0.0145 | 89% |
| Cu–Br | 2.394 | 1 | 0.0028 | 0.0036 | 0.0057 | 0.0080 | 0.0118 | 0.0155 | 88% |
| Cu–Br | 2.398 | 1 | 0.0028 | 0.0037 | 0.0059 | 0.0084 | 0.0123 | 0.0163 | 86% |
| Cu–Br | 2.403 | 1 | 0.0029 | 0.0038 | 0.0062 | 0.0088 | 0.0129 | 0.0170 | 89% |
| Cu–Br | 2.404 | 1 | 0.0029 | 0.0038 | 0.0060 | 0.0085 | 0.0125 | 0.0165 | 88% |
| Cu–Br | 2.406 | 1 | 0.0030 | 0.0042 | 0.0070 | 0.0100 | 0.0147 | 0.0194 | 85% |
| Cu–Br | 2.410 | 1 | 0.0028 | 0.0038 | 0.0061 | 0.0087 | 0.0127 | 0.0167 | 87% |
| Cu–Br | 2.420 | 1 | 0.0031 | 0.0044 | 0.0072 | 0.0104 | 0.0153 | 0.0202 | 85% |
| Cu–Br | 2.425 | 1 | 0.0031 | 0.0045 | 0.0074 | 0.0107 | 0.0157 | 0.0208 | 86% |
| Cu–Br | 2.426 | 1 | 0.0032 | 0.0048 | 0.0082 | 0.0118 | 0.0174 | 0.0230 | 84% |
| Cu–Br | 2.426 | 1 | 0.0032 | 0.0045 | 0.0074 | 0.0107 | 0.0157 | 0.0208 | 86% |
| Cu–Br | 2.426 | 1 | 0.0034 | 0.0057 | 0.0099 | 0.0144 | 0.0213 | 0.0282 | 85% |
| Cu–Br | 2.432 | 1 | 0.0031 | 0.0045 | 0.0074 | 0.0107 | 0.0158 | 0.0209 | 81% |
| Cu–Br | 2.434 | 1 | 0.0032 | 0.0045 | 0.0075 | 0.0108 | 0.0159 | 0.0210 | 82% |
| Cu–Br | 2.441 | 1 | 0.0032 | 0.0046 | 0.0078 | 0.0112 | 0.0165 | 0.0218 | 83% |
| Cu–Br | 2.453 | 1 | 0.0033 | 0.0048 | 0.0081 | 0.0117 | 0.0173 | 0.0229 | 81% |
| Cu–Br | 2.457 | 1 | 0.0034 | 0.0050 | 0.0085 | 0.0122 | 0.0181 | 0.0239 | 83% |
| Cu–Br | 2.461 | 1 | 0.0035 | 0.0054 | 0.0093 | 0.0134 | 0.0198 | 0.0263 | 82% |
| Cu–Br | 2.472 | 1 | 0.0035 | 0.0051 | 0.0086 | 0.0125 | 0.0184 | 0.0244 | 80% |
| Cu–Br | 2.483 | 1 | 0.0037 | 0.0058 | 0.0099 | 0.0144 | 0.0214 | 0.0283 | 78% |
| Cu–Br | 2.509 | 1 | 0.0040 | 0.0067 | 0.0118 | 0.0173 | 0.0256 | 0.0340 | 74% |
| Cu–Br | 2.526 | 1 | 0.0044 | 0.0076 | 0.0135 | 0.0198 | 0.0295 | 0.0391 | 71% |
| Cu–Br | 2.544 | 1 | 0.0046 | 0.0080 | 0.0145 | 0.0212 | 0.0316 | 0.0419 | 73% |
| Cu–Br | 2.572 | 1 | 0.0048 | 0.0088 | 0.0161 | 0.0236 | 0.0351 | 0.0467 | 66% |
| Cu–Br | 2.695 | 1 | 0.0088 | 0.0246 | 0.0475 | 0.0707 | 0.1058 | 0.1409 | 41% |
| Cu–Br | 2.832 | 1 | 0.0241 | 0.0980 | 0.1943 | 0.2910 | 0.4362 | 0.5815 | 4% |
| Cu–Br | 2.903 | 1 | 0.0088 | 0.0240 | 0.0462 | 0.0689 | 0.1030 | 0.1372 | 32% |
| Cu–Br | 3.010 | 1 | 0.0113 | 0.0369 | 0.0722 | 0.1078 | 0.1614 | 0.2150 | 9% |
| Cu–Br | 3.028 | 1 | 0.0104 | 0.0315 | 0.0613 | 0.0915 | 0.1370 | 0.1825 | 12% |
| Cu–Pd | 2.874 | 1 | 0.0047 | 0.0101 | 0.0188 | 0.0278 | 0.0414 | 0.0551 | 52% |
| Cu–Pd | 2.878 | 1 | 0.0048 | 0.0108 | 0.0202 | 0.0299 | 0.0445 | 0.0592 | 51% |
| Cu–Pd | 2.971 | 1 | 0.0048 | 0.0108 | 0.0201 | 0.0298 | 0.0444 | 0.0591 | 51% |
| Pd–Br | 2.431 | 1 | 0.0016 | 0.0018 | 0.0024 | 0.0033 | 0.0047 | 0.0062 | 91% |
| Pd–Br | 2.441 | 1 | 0.0017 | 0.0018 | 0.0026 | 0.0035 | 0.0051 | 0.0066 | 92% |
| Pd–Br | 2.454 | 1 | 0.0017 | 0.0019 | 0.0027 | 0.0037 | 0.0053 | 0.0070 | 91% |
| Pd–Br | 2.454 | 1 | 0.0017 | 0.0019 | 0.0028 | 0.0038 | 0.0055 | 0.0072 | 92% |
| Pd–Br | 2.456 | 1 | 0.0017 | 0.0019 | 0.0028 | 0.0038 | 0.0054 | 0.0071 | 92% |
| Pd–Br | 2.467 | 1 | 0.0018 | 0.0021 | 0.0030 | 0.0042 | 0.0061 | 0.0080 | 89% |
| Pd–Br | 2.474 | 1 | 0.0018 | 0.0020 | 0.0029 | 0.0040 | 0.0058 | 0.0076 | 89% |
| Pd–Br | 2.479 | 1 | 0.0018 | 0.0021 | 0.0031 | 0.0043 | 0.0061 | 0.0081 | 90% |
| Hg–Br | 2.428 | 1 | 0.0013 | 0.0014 | 0.0019 | 0.0026 | 0.0038 | 0.0049 | 95% |
| Hg–Br | 2.429 | 1 | 0.0013 | 0.0014 | 0.0019 | 0.0026 | 0.0038 | 0.0049 | 95% |
| Hg–Br | 2.454 | 1 | 0.0014 | 0.0016 | 0.0022 | 0.0031 | 0.0044 | 0.0058 | 95% |
| Hg–Br | 2.457 | 1 | 0.0014 | 0.0016 | 0.0023 | 0.0032 | 0.0046 | 0.0060 | 95% |
| Hg–Br | 2.522 | 1 | 0.0016 | 0.0020 | 0.0031 | 0.0043 | 0.0063 | 0.0083 | 93% |
| Hg–Br | 2.530 | 1 | 0.0017 | 0.0025 | 0.0041 | 0.0059 | 0.0087 | 0.0115 | 90% |
| Hg–Br | 2.547 | 1 | 0.0017 | 0.0024 | 0.0038 | 0.0054 | 0.0079 | 0.0104 | 92% |
| Hg–Br | 2.550 | 1 | 0.0017 | 0.0022 | 0.0036 | 0.0051 | 0.0074 | 0.0098 | 88% |
| Hg–Br | 2.551 | 1 | 0.0017 | 0.0022 | 0.0035 | 0.0050 | 0.0073 | 0.0097 | 89% |
| Hg–Br | 2.601 | 1 | 0.0019 | 0.0027 | 0.0045 | 0.0064 | 0.0095 | 0.0125 | 88% |
| Hg–Br | 2.606 | 1 | 0.0021 | 0.0031 | 0.0053 | 0.0076 | 0.0112 | 0.0149 | 82% |
| Hg–Br | 2.616 | 1 | 0.0020 | 0.0030 | 0.0051 | 0.0074 | 0.0109 | 0.0144 | 89% |
| Hg–Br | 2.658 | 1 | 0.0024 | 0.0044 | 0.0079 | 0.0115 | 0.0171 | 0.0227 | 86% |
| Hg–Br | 2.662 | 1 | 0.0023 | 0.0039 | 0.0068 | 0.0100 | 0.0148 | 0.0196 | 87% |
| Hg–Br | 2.663 | 1 | 0.0023 | 0.0039 | 0.0068 | 0.0100 | 0.0148 | 0.0196 | 86% |
| Hg–Br | 2.746 | 1 | 0.0028 | 0.0054 | 0.0098 | 0.0144 | 0.0213 | 0.0283 | 81% |
| Hg–Br | 2.779 | 1 | 0.0028 | 0.0051 | 0.0091 | 0.0134 | 0.0199 | 0.0265 | 80% |
| Hg–Br | 2.812 | 1 | 0.0037 | 0.0089 | 0.0168 | 0.0248 | 0.0371 | 0.0493 | 73% |
| Hg–Br | 2.842 | 1 | 0.0034 | 0.0077 | 0.0144 | 0.0214 | 0.0319 | 0.0424 | 73% |
| Hg–Br | 2.867 | 1 | 0.0040 | 0.0092 | 0.0174 | 0.0258 | 0.0385 | 0.0512 | 66% |
| Hg–Br | 2.937 | 1 | 0.0039 | 0.0088 | 0.0166 | 0.0246 | 0.0368 | 0.0489 | 69% |
| Hg–Br | 2.938 | 1 | 0.0036 | 0.0076 | 0.0141 | 0.0209 | 0.0311 | 0.0414 | 73% |
| Hg–Br | 2.972 | 1 | 0.0038 | 0.0089 | 0.0167 | 0.0248 | 0.0369 | 0.0492 | 61% |
| Hg–Br | 3.021 | 1 | 0.0040 | 0.0093 | 0.0176 | 0.0261 | 0.0390 | 0.0519 | 66% |
| Hg–Br | 3.090 | 1 | 0.0041 | 0.0095 | 0.0180 | 0.0268 | 0.0399 | 0.0532 | 66% |

Where a shell is narrow, a measurement sees its thermal σ² and the static variance of its lengths added together. By kind, and split at any gap of over 0.2 Å, these are:

| Pair | Contacts in the primitive cell | Mean length (Å) | Static variance (Å²) | Thermal σ² at 20 K (Å²) | At 300 K | Range of lengths (Å) | Range of σ² at 300 K |
| --- | --- | --- | --- | --- | --- | --- | --- |
| Na–Cu | 5 | 3.529 | 0.0312 | 0.0092 | 0.0502 | 3.270 to 3.783 | 0.0447 to 0.0613 |
| Na–Br | 54 | 2.948 | 0.0064 | 0.0069 | 0.0258 | 2.808 to 3.142 | 0.0144 to 0.0483 |
| Ca–Br | 6 | 2.885 | 0.0020 | 0.0035 | 0.0100 | 2.837 to 2.971 | 0.0085 to 0.0129 |
| Cu–Cu | 1 | 2.778 | 0.0000 | 0.0078 | 0.0528 | 2.778 to 2.778 | 0.0528 to 0.0528 |
| Cu–Br | 35 | 2.497 | 0.0308 | 0.0046 | 0.0277 | 2.347 to 3.028 | 0.0059 to 0.2910 |
| Cu–Pd | 3 | 2.908 | 0.0020 | 0.0048 | 0.0292 | 2.874 to 2.971 | 0.0278 to 0.0299 |
| Pd–Br | 8 | 2.457 | 0.0002 | 0.0017 | 0.0038 | 2.431 to 2.479 | 0.0033 to 0.0043 |
| Hg–Br | 25 | 2.691 | 0.0374 | 0.0025 | 0.0125 | 2.428 to 3.090 | 0.0026 to 0.0268 |

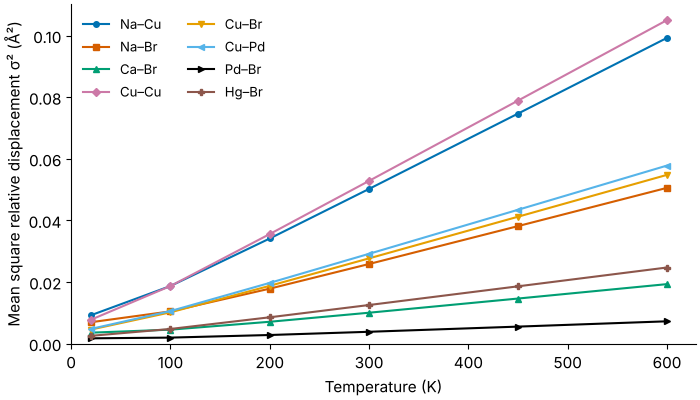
The mean σ² of each kind of near contact in S11. A stiff bond has a small value that rises slowly.

#### Pair distribution

Every pair within 13.5 Å adds a Gaussian of variance σ² at its distance. With ρᵢⱼ(r) the pairs of two elements per Å and per atom, each counted from both of its atoms, ρ the atoms per Å³ and w an element's weight, G(r) = Σ wᵢ·wⱼ·ρᵢⱼ(r)/(⟨w⟩²·r) − 4πr·ρ. Here ρ = 1/27.356. For X-rays w is taken as the atomic number, and for neutrons it is the natural element's scattering length in pymatgen's table. At 300 K, in 1/Å²:

| r (Å) | X-rays | neutrons |
| --- | --- | --- |
| 1.20 | −0.55 | −0.55 |
| 1.30 | −0.60 | −0.60 |
| 1.40 | −0.64 | −0.64 |
| 1.50 | −0.69 | −0.69 |
| 1.60 | −0.73 | −0.73 |
| 1.70 | −0.78 | −0.78 |
| 1.80 | −0.83 | −0.82 |
| 1.90 | −0.87 | −0.87 |
| 2.00 | −0.91 | −0.91 |
| 2.10 | −0.95 | −0.94 |
| 2.20 | −0.86 | −0.82 |
| 2.30 | −0.27 | −0.08 |
| 2.40 | 1.52 | 1.49 |
| 2.50 | 1.84 | 1.54 |
| 2.60 | 0.69 | 0.51 |
| 2.70 | 0.10 | 0.06 |
| 2.80 | 0.01 | 0.12 |
| 2.90 | −0.04 | 0.15 |
| 3.00 | −0.33 | −0.17 |
| 3.10 | −0.69 | −0.59 |
| 3.20 | −0.93 | −0.88 |
| 3.30 | −0.94 | −0.93 |
| 3.40 | −0.76 | −0.79 |
| 3.50 | −0.58 | −0.62 |
| 3.60 | −0.41 | −0.45 |
| 3.70 | −0.10 | −0.13 |
| 3.80 | 0.40 | 0.37 |
| 3.90 | 0.99 | 0.96 |
| 4.00 | 1.48 | 1.46 |
| 4.10 | 1.68 | 1.67 |
| 4.20 | 1.50 | 1.51 |
| 4.30 | 1.04 | 1.08 |
| 4.40 | 0.53 | 0.61 |
| 4.50 | 0.14 | 0.23 |
| 4.60 | −0.09 | 0.00 |
| 4.70 | −0.20 | −0.12 |
| 4.80 | −0.17 | −0.13 |
| 4.90 | −0.19 | −0.17 |
| 5.00 | −0.39 | −0.37 |
| 5.10 | −0.58 | −0.57 |
| 5.20 | −0.73 | −0.70 |
| 5.30 | −0.86 | −0.82 |
| 5.40 | −0.95 | −0.91 |
| 5.50 | −0.98 | −0.93 |
| 5.60 | −0.93 | −0.88 |
| 5.70 | −0.79 | −0.74 |
| 5.80 | −0.59 | −0.55 |
| 5.90 | −0.37 | −0.34 |
| 6.00 | −0.14 | −0.11 |
| 6.10 | 0.08 | 0.11 |
| 6.20 | 0.27 | 0.30 |
| 6.30 | 0.42 | 0.46 |
| 6.40 | 0.54 | 0.59 |
| 6.50 | 0.62 | 0.66 |
| 6.60 | 0.66 | 0.68 |
| 6.70 | 0.65 | 0.64 |
| 6.80 | 0.61 | 0.57 |
| 6.90 | 0.53 | 0.47 |
| 7.00 | 0.40 | 0.34 |
| 7.10 | 0.24 | 0.19 |
| 7.20 | 0.04 | 0.01 |
| 7.30 | −0.15 | −0.17 |
| 7.40 | −0.33 | −0.34 |
| 7.50 | −0.46 | −0.48 |
| 7.60 | −0.53 | −0.58 |
| 7.70 | −0.53 | −0.61 |
| 7.80 | −0.47 | −0.57 |
| 7.90 | −0.36 | −0.45 |
| 8.00 | −0.20 | −0.28 |

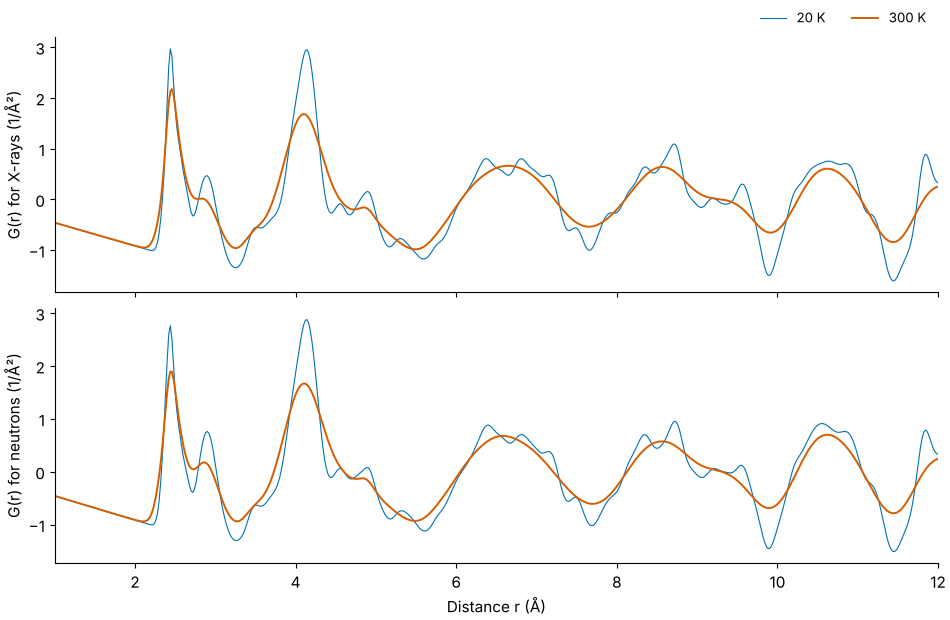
The reduced pair distribution function of S11 at 20 and 300 K, weighted for X-rays and for neutrons. The peaks' widths come from harmonic vibration alone, with no instrument's blur.

#### Kinetic energies and isotopes

An atom's kinetic energy K is half of its share of every mode's energy, and its mean force constant is its mass times its mean square angular frequency. K exceeds the classical 3kT/2 by an amount that, when hot, goes as the force constant over the mass, so among one element's sites the stiffest draws the heavy isotopes most. Modes too soft to count elsewhere are given their classical energy here. For a nominal isotope one unit heavier than the element's mean mass m, whether or not it has one, ln β = (K/kT − 3/2)/(m + 1), to first order in the mass. For the first site below at 300 K that is (40.436/25.852 − 1.5)/(22.99 + 1) = 2.67×10⁻³. Between two phases at equilibrium the difference of their 1000 ln β is the vibrational part of the fractionation, per thousand. In the heaviest elements the nucleus's size matters more.

| Element | Atoms | Nearest neighbour (Å) | K at 20 K (meV) | K at 300 K | K at 600 K | Force constant (N/m) | 1000 ln β at 300 K | At 600 K |
| --- | --- | --- | --- | --- | --- | --- | --- | --- |
| Na | 1 | 2.847 | 13.424 | 40.436 | 78.391 | 31 | 2.67 | 0.67 |
| Na | 1 | 2.808 | 13.567 | 40.489 | 78.419 | 32 | 2.76 | 0.70 |
| Na | 1 | 2.895 | 12.946 | 40.304 | 78.325 | 28 | 2.46 | 0.62 |
| Na | 1 | 2.827 | 14.078 | 40.624 | 78.487 | 34 | 2.98 | 0.75 |
| Na | 1 | 2.862 | 13.147 | 40.381 | 78.364 | 30 | 2.58 | 0.65 |
| Na | 1 | 2.866 | 13.015 | 40.339 | 78.342 | 29 | 2.52 | 0.63 |
| Na | 1 | 2.833 | 13.305 | 40.418 | 78.382 | 30 | 2.64 | 0.67 |
| Na | 1 | 2.836 | 14.105 | 40.596 | 78.473 | 34 | 2.93 | 0.74 |
| Na | 1 | 2.878 | 13.866 | 40.525 | 78.437 | 32 | 2.82 | 0.71 |
| Ca | 1 | 2.837 | 16.953 | 41.467 | 78.918 | 87 | 2.53 | 0.64 |
| Cu | 1 | 2.386 | 9.319 | 39.786 | 78.064 | 51 | 0.60 | 0.15 |
| Cu | 1 | 2.347 | 9.390 | 39.855 | 78.100 | 55 | 0.65 | 0.16 |
| Cu | 1 | 2.393 | 9.403 | 39.729 | 78.035 | 48 | 0.57 | 0.14 |
| Cu | 1 | 2.362 | 9.918 | 39.949 | 78.147 | 60 | 0.70 | 0.18 |
| Cu | 1 | 2.364 | 8.881 | 39.781 | 78.063 | 51 | 0.60 | 0.15 |
| Cu | 1 | 2.367 | 9.444 | 39.845 | 78.095 | 54 | 0.64 | 0.16 |
| Cu | 1 | 2.420 | 9.081 | 39.660 | 78.000 | 45 | 0.53 | 0.13 |
| Cu | 1 | 2.410 | 8.254 | 39.607 | 77.974 | 42 | 0.50 | 0.13 |
| Cu | 1 | 2.394 | 9.298 | 39.718 | 78.029 | 48 | 0.56 | 0.14 |
| Br | 1 | 2.572 | 9.795 | 39.747 | 78.043 | 62 | 0.46 | 0.12 |
| Br | 1 | 2.454 | 10.064 | 39.865 | 78.104 | 70 | 0.52 | 0.13 |
| Br | 1 | 2.398 | 11.222 | 40.108 | 78.227 | 85 | 0.64 | 0.16 |
| Br | 1 | 2.483 | 9.901 | 39.889 | 78.116 | 71 | 0.53 | 0.13 |
| Br | 1 | 2.410 | 10.026 | 39.855 | 78.099 | 69 | 0.52 | 0.13 |
| Br | 1 | 2.606 | 9.052 | 39.608 | 77.973 | 53 | 0.40 | 0.10 |
| Br | 1 | 2.456 | 10.392 | 39.909 | 78.127 | 72 | 0.54 | 0.14 |
| Br | 1 | 2.457 | 9.597 | 39.927 | 78.137 | 74 | 0.55 | 0.14 |
| Br | 1 | 2.530 | 9.495 | 39.776 | 78.059 | 64 | 0.48 | 0.12 |
| Br | 1 | 2.474 | 10.054 | 39.834 | 78.088 | 68 | 0.50 | 0.13 |
| Br | 1 | 2.379 | 10.442 | 39.942 | 78.143 | 75 | 0.56 | 0.14 |
| Br | 1 | 2.429 | 9.892 | 40.024 | 78.187 | 80 | 0.60 | 0.15 |
| Br | 1 | 2.403 | 11.217 | 40.163 | 78.256 | 89 | 0.66 | 0.17 |
| Br | 1 | 2.386 | 10.739 | 39.949 | 78.146 | 75 | 0.56 | 0.14 |
| Br | 1 | 2.428 | 9.808 | 40.022 | 78.186 | 80 | 0.59 | 0.15 |
| Br | 1 | 2.406 | 9.900 | 39.880 | 78.111 | 71 | 0.53 | 0.13 |
| Br | 1 | 2.426 | 11.719 | 40.200 | 78.273 | 91 | 0.68 | 0.17 |
| Br | 1 | 2.394 | 10.321 | 39.869 | 78.105 | 70 | 0.52 | 0.13 |
| Br | 1 | 2.522 | 9.284 | 39.776 | 78.059 | 64 | 0.48 | 0.12 |
| Br | 1 | 2.364 | 9.596 | 39.853 | 78.098 | 69 | 0.51 | 0.13 |
| Br | 1 | 2.393 | 10.661 | 40.021 | 78.183 | 80 | 0.59 | 0.15 |
| Br | 1 | 2.367 | 10.789 | 39.980 | 78.162 | 77 | 0.57 | 0.14 |
| Br | 1 | 2.454 | 9.331 | 39.886 | 78.117 | 71 | 0.53 | 0.13 |
| Br | 1 | 2.362 | 10.967 | 40.035 | 78.190 | 81 | 0.60 | 0.15 |
| Br | 1 | 2.404 | 8.745 | 39.570 | 77.954 | 51 | 0.38 | 0.10 |
| Br | 1 | 2.432 | 9.523 | 39.704 | 78.022 | 59 | 0.44 | 0.11 |
| Br | 1 | 2.526 | 9.686 | 39.711 | 78.025 | 60 | 0.45 | 0.11 |
| Br | 1 | 2.347 | 9.738 | 39.809 | 78.076 | 66 | 0.49 | 0.12 |
| Br | 1 | 2.846 | 7.850 | 39.421 | 77.879 | 41 | 0.31 | 0.08 |
| Br | 1 | 2.551 | 9.788 | 39.776 | 78.058 | 64 | 0.48 | 0.12 |
| Br | 1 | 2.544 | 9.484 | 39.650 | 77.994 | 56 | 0.42 | 0.10 |
| Br | 1 | 2.441 | 9.929 | 39.940 | 78.143 | 75 | 0.56 | 0.14 |
| Br | 1 | 2.862 | 7.946 | 39.430 | 77.884 | 42 | 0.31 | 0.08 |
| Br | 1 | 2.434 | 10.234 | 39.877 | 78.109 | 70 | 0.53 | 0.13 |
| Br | 1 | 2.658 | 9.481 | 39.676 | 78.007 | 57 | 0.43 | 0.11 |
| Br | 1 | 2.426 | 10.990 | 40.087 | 78.217 | 84 | 0.63 | 0.16 |
| Pd | 1 | 2.454 | 14.236 | 41.023 | 78.696 | 193 | 0.81 | 0.21 |
| Pd | 1 | 2.431 | 14.261 | 41.046 | 78.708 | 195 | 0.82 | 0.21 |
| Hg | 1 | 2.550 | 6.409 | 39.314 | 77.826 | 86 | 0.10 | 0.03 |
| Hg | 1 | 2.522 | 6.503 | 39.358 | 77.849 | 93 | 0.11 | 0.03 |
| Hg | 1 | 2.454 | 6.900 | 39.532 | 77.939 | 122 | 0.14 | 0.04 |
| Hg | 1 | 2.428 | 7.155 | 39.620 | 77.984 | 137 | 0.16 | 0.04 |
| Hg | 1 | 2.530 | 6.479 | 39.364 | 77.852 | 94 | 0.11 | 0.03 |
| Hg | 1 | 2.601 | 6.481 | 39.310 | 77.824 | 85 | 0.10 | 0.03 |

### Limits

As a test, six supercells were drawn from the harmonic phonons' own distribution of displacements, with zero-point motion. This is the rms force that the harmonic constants miss in them, as a share of the whole, at the first of 100, 300 and 600 K where it passes 40%. A large share need not shift an element's mean frequency much.

| T (K) | All atoms of S11 | Na | Ca | Cu | Br | Pd | Hg |
| --- | --- | --- | --- | --- | --- | --- | --- |
| 100 | 31% | 27% | 16% | 51% | 31% | 13% | 21% |
| 300 | 98% | 45% | 29% | 99% | 98% | 26% | 44% |

The motion is harmonic, so the peaks are symmetric. These values have no error bar of their own. For these phonons DFT's structure of S11 was relaxed afresh in the learned potential, which changed it by 1.3% in volume and up to 0.61 Å in an atom's place. The phonons are those of the result, which can differ from the search's structure too. In S11 98% of the rms force at 300 K isn't harmonic, so its values at that temperature and above are rough. For Cu in S11 51% of the rms force isn't harmonic at 100 K, so that element's motion is rough from there. No separate long-range electric term is added to the phonons, so the splitting of longitudinal from transverse optical modes is missing at Γ and rough near it. The Na–Cu shell has no clear end, as the next distance after 3.783 Å is 4.025 Å. Neutrons are strongly absorbed by natural Hg, and that absorption is left out.

## Carrier masses of Na9CaCu9Hg6Pd2Br36 (S11)

The bands are VASP's, in r²SCAN, with a Hubbard U where the polymorph has one.

The values are those of state S11, which stands for the polymorph.

### The bands

The cell, in Å, is the one relaxed in r²SCAN+rVV10, with 63 atoms. Tensors below are in its Cartesian frame, directions in square brackets are the nearest short multiples of its vectors, within 8°, and k-points are fractions of its reciprocal vectors.

```
   11.8989     0.0132     0.0302
   -4.3493    11.6082     0.0210
   -3.7837    -5.5488    12.2886
```

The density was found in r²SCAN without spin–orbit coupling, in VASP, with plane waves to 500 eV on a 3×3×2 mesh. rVV10, which serves the forces, is left out.

VASP printed these iterations, with the energy, its change and the residuals:

```
       N       E                     dE             d eps       ncg     rms          rms(c)
DAV:   1    -0.101526439520E+04   -0.10153E+04   -0.15031E+01  9405   0.194E+01    0.103E+01
DAV:   2    -0.101520085859E+04    0.63537E-01   -0.16566E+01  8820   0.311E+01    0.106E+01
DAV:   3    -0.101452619527E+04    0.67466E+00   -0.63376E+00  9060   0.150E+01    0.362E+00
DAV:   4    -0.101443867366E+04    0.87522E-01   -0.11665E+00 11115   0.664E+00    0.204E+00
DAV:   5    -0.101445335218E+04   -0.14679E-01   -0.25623E-01 10290   0.199E+00    0.144E+00
DAV:   6    -0.101445172148E+04    0.16307E-02   -0.82167E-02  9495   0.173E+00    0.117E+00
DAV:   7    -0.101445103895E+04    0.68252E-03   -0.79798E-02 11385   0.128E+00    0.540E-01
DAV:   8    -0.101444858239E+04    0.24566E-02   -0.23252E-02 11565   0.871E-01    0.281E-01
DAV:   9    -0.101444836761E+04    0.21478E-03   -0.48799E-03 10875   0.337E-01    0.147E-01
DAV:  10    -0.101444814735E+04    0.22026E-03   -0.92165E-04  6765   0.183E-01    0.125E-01
DAV:  11    -0.101444793544E+04    0.21191E-03   -0.95901E-04  7695   0.154E-01    0.681E-02
DAV:  12    -0.101444789171E+04    0.43735E-04   -0.31289E-04  5010   0.997E-02    0.367E-02
DAV:  13    -0.101444789013E+04    0.15759E-05   -0.86542E-05  4590   0.527E-02
   1 F= -.10144479E+04 E0= -.10144479E+04  d E =-.141466E-06
```

Transport needs the bands' slopes within a few kT of each edge, which a uniform mesh smooths over where a valley is narrow. So the levels were found on a 4×4×4 mesh. No band bends sharply enough near an edge to need a finer spacing there. The mesh has 36 distinct k-points. 31 valence and 5 conduction bands come within 1.2 eV of the edges, and BoltzTraP2 fitted each by a Fourier series that reaches 91 Å in real space. The density, the levels and the fit took 7048 s on 60 CPUs (Intel Xeon).

These are the levels in eV that VASP returned at those k-points, beginning with the nearest to either edge. V1 is the highest valence level and C1 the lowest conduction level.

| k | V3 | V2 | V1 | C1 | C2 | C3 |
| --- | --- | --- | --- | --- | --- | --- |
| (0.5, 0.5, 0) | 1.4234 | 1.4863 | 1.7257 | 1.9481 | 2.1473 | 2.6382 |
| (0, 0, 0) | 1.4173 | 1.4980 | 1.7073 | 1.9215 | 2.1095 | 2.3462 |
| (0.25, 0, −0.25) | 1.4180 | 1.5028 | 1.7039 | 1.9230 | 2.1134 | 2.4764 |
| (0.5, 0, 0.5) | 1.4249 | 1.5059 | 1.7047 | 1.9232 | 2.1179 | 2.6128 |
| (0, 0.25, 0) | 1.4189 | 1.4875 | 1.7141 | 1.9235 | 2.1127 | 2.4769 |
| (0, 0.25, −0.25) | 1.4197 | 1.4855 | 1.7106 | 1.9235 | 2.1203 | 2.4743 |
| (0.25, 0.5, 0) | 1.4220 | 1.4804 | 1.7220 | 1.9363 | 2.1303 | 2.6353 |
| (0.5, 0.25, 0) | 1.4191 | 1.4888 | 1.7218 | 1.9463 | 2.1457 | 2.6331 |
| (0, 0, 0.25) | 1.4209 | 1.4965 | 1.7022 | 1.9249 | 2.1237 | 2.4484 |
| (0.25, 0.25, 0.5) | 1.4240 | 1.4909 | 1.7081 | 1.9254 | 2.1223 | 2.6196 |
| (0.25, 0.25, −0.25) | 1.4175 | 1.4813 | 1.7118 | 1.9254 | 2.1151 | 2.5844 |
| (0.25, 0.5, 0.25) | 1.4209 | 1.4827 | 1.7211 | 1.9351 | 2.1348 | 2.6441 |
| (0.5, 0.5, 0.25) | 1.4179 | 1.4765 | 1.7209 | 1.9391 | 2.1352 | 2.6748 |
| (0, 0.5, 0) | 1.4221 | 1.4757 | 1.7186 | 1.9259 | 2.1133 | 2.6841 |
| (0, 0.5, 0.25) | 1.4197 | 1.4777 | 1.7151 | 1.9267 | 2.1189 | 2.6487 |
| (0, 0.5, 0.5) | 1.4176 | 1.4789 | 1.7111 | 1.9268 | 2.1229 | 2.6708 |
| (0.5, 0.25, 0.5) | 1.4219 | 1.4831 | 1.7117 | 1.9270 | 2.1204 | 2.6498 |
| (0.25, 0, 0.5) | 1.4246 | 1.5021 | 1.7016 | 1.9274 | 2.1263 | 2.5842 |
| (0.25, −0.25, −0.25) | 1.4202 | 1.4891 | 1.7095 | 1.9274 | 2.1181 | 2.5426 |
| (0, 0.25, 0.25) | 1.4225 | 1.4844 | 1.7088 | 1.9277 | 2.1221 | 2.6053 |
| (0, 0.25, 0.5) | 1.4233 | 1.4826 | 1.7046 | 1.9279 | 2.1274 | 2.6049 |
| (0.25, −0.25, 0) | 1.4165 | 1.4915 | 1.7182 | 1.9344 | 2.1293 | 2.4751 |
| (0.25, 0.25, 0) | 1.4204 | 1.4818 | 1.7178 | 1.9350 | 2.1286 | 2.6404 |
| (0.25, 0.5, 0.5) | 1.4135 | 1.4737 | 1.7143 | 1.9289 | 2.1242 | 2.6921 |
| (0, 0, 0.5) | 1.4237 | 1.4956 | 1.6982 | 1.9291 | 2.1323 | 2.5738 |
| (0.5, 0.25, −0.25) | 1.4158 | 1.4760 | 1.7175 | 1.9385 | 2.1350 | 2.6693 |
| (0.5, 0, 0) | 1.4161 | 1.4915 | 1.7171 | 1.9447 | 2.1451 | 2.6376 |
| (0.5, 0.5, 0.5) | 1.4098 | 1.4669 | 1.7170 | 1.9307 | 2.1234 | 2.7056 |
| (0.25, 0.5, −0.25) | 1.4176 | 1.4702 | 1.7153 | 1.9299 | 2.1193 | 2.6981 |
| (0.25, −0.25, 0.25) | 1.4174 | 1.4797 | 1.7166 | 1.9366 | 2.1394 | 2.5606 |
| (0.5, 0.25, 0.25) | 1.4231 | 1.4959 | 1.7162 | 1.9346 | 2.1302 | 2.6142 |
| (0.25, −0.25, 0.5) | 1.4219 | 1.4777 | 1.7084 | 1.9305 | 2.1275 | 2.6342 |
| (0.25, 0.25, 0.25) | 1.4252 | 1.4915 | 1.7155 | 1.9354 | 2.1351 | 2.6734 |
| (0.25, 0, 0) | 1.4161 | 1.4935 | 1.7122 | 1.9332 | 2.1275 | 2.4880 |
| (0.5, 0, 0.25) | 1.4202 | 1.4989 | 1.7117 | 1.9342 | 2.1308 | 2.6236 |
| (0.25, 0, 0.25) | 1.4224 | 1.4930 | 1.7106 | 1.9369 | 2.1400 | 2.5959 |

BoltzTraP2 returned 1.7257 eV for the valence band's top and 1.9210 eV for the conduction band's bottom. Their difference is a gap of 0.195 eV, against 0.206 eV in the run that relaxed the cell, which had rVV10 and other settings. A semilocal gap is too narrow, and a hybrid functional widens it by mixing in exact exchange. In separate runs in our DFT code, the dielectric-dependent hybrid of r²SCAN made this state's gap 1.477 eV wider than r²SCAN did, so for transport the two sides were moved that much further apart. That matters only for carriers that heat excites across it, and leaves the masses as they are.

A series can swing between its points, so 40 further k-points beside the edges were calculated and kept out of the fit:

| k | V1 calculated | V1 fitted | C1 calculated | C1 fitted |
| --- | --- | --- | --- | --- |
| (0.007, −0.018, −0.011) | 1.7073 | 1.7073 | 1.9216 | 1.9215 |
| (−0.039, −0.013, 0.028) | 1.7073 | 1.7073 | 1.9217 | 1.9216 |
| (−0.024, 0.048, −0.071) | 1.7075 | 1.7074 | 1.9222 | 1.9222 |
| (−0.102, 0.088, 0.057) | 1.7084 | 1.7083 | 1.9231 | 1.9231 |
| (0.007, 0.232, −0.011) | 1.7136 | 1.7135 | 1.9232 | 1.9232 |
| (−0.039, 0.237, 0.028) | 1.7134 | 1.7134 | 1.9236 | 1.9237 |
| (−0.024, 0.298, −0.071) | 1.7160 | 1.7159 | 1.9240 | 1.9239 |
| (−0.102, 0.338, 0.057) | 1.7163 | 1.7162 | 1.9262 | 1.9263 |
| (0.007, 0.232, −0.261) | 1.7093 | 1.7094 | 1.9234 | 1.9233 |
| (−0.039, 0.237, −0.222) | 1.7116 | 1.7115 | 1.9245 | 1.9246 |
| (−0.024, 0.298, −0.321) | 1.7106 | 1.7106 | 1.9253 | 1.9254 |
| (−0.102, 0.338, −0.193) | 1.7173 | 1.7171 | 1.9278 | 1.9279 |
| (0.257, −0.018, −0.261) | 1.7037 | 1.7037 | 1.9231 | 1.9231 |
| (0.211, −0.013, −0.222) | 1.7038 | 1.7039 | 1.9227 | 1.9226 |
| (0.226, 0.048, −0.321) | 1.7016 | 1.7018 | 1.9219 | 1.9218 |
| (0.148, 0.088, −0.193) | 1.7054 | 1.7056 | 1.9215 | 1.9214 |
| (0.257, 0.482, −0.011) | 1.7219 | 1.7219 | 1.9366 | 1.9366 |
| (0.211, 0.487, 0.028) | 1.7216 | 1.7215 | 1.9341 | 1.9342 |
| (0.226, −0.452, −0.071) | 1.7196 | 1.7196 | 1.9329 | 1.9330 |
| (0.148, −0.412, 0.057) | 1.7203 | 1.7201 | 1.9299 | 1.9301 |
| (0.257, 0.482, 0.239) | 1.7214 | 1.7214 | 1.9356 | 1.9356 |
| (0.211, 0.487, 0.278) | 1.7194 | 1.7194 | 1.9329 | 1.9329 |
| (0.226, −0.452, 0.179) | 1.7221 | 1.7221 | 1.9353 | 1.9352 |
| (0.148, −0.412, 0.307) | 1.7168 | 1.7167 | 1.9301 | 1.9303 |
| (−0.493, −0.018, 0.489) | 1.7048 | 1.7048 | 1.9232 | 1.9232 |
| (0.461, −0.013, −0.472) | 1.7046 | 1.7046 | 1.9232 | 1.9233 |
| (0.476, 0.048, 0.429) | 1.7058 | 1.7058 | 1.9246 | 1.9246 |
| (0.398, 0.088, −0.443) | 1.7051 | 1.7051 | 1.9230 | 1.9232 |
| (−0.493, 0.232, −0.011) | 1.7214 | 1.7213 | 1.9462 | 1.9462 |
| (0.461, 0.237, 0.028) | 1.7214 | 1.7213 | 1.9456 | 1.9456 |
| (0.476, 0.298, −0.071) | 1.7224 | 1.7225 | 1.9461 | 1.9460 |
| (0.398, 0.338, 0.057) | 1.7234 | 1.7233 | 1.9447 | 1.9446 |
| (−0.493, 0.482, −0.011) | 1.7257 | 1.7257 | 1.9481 | 1.9481 |
| (0.461, 0.487, 0.028) | 1.7257 | 1.7256 | 1.9477 | 1.9476 |
| (0.476, −0.452, −0.071) | 1.7248 | 1.7248 | 1.9465 | 1.9465 |
| (0.398, −0.412, 0.057) | 1.7249 | 1.7250 | 1.9459 | 1.9456 |
| (−0.493, 0.482, 0.239) | 1.7210 | 1.7210 | 1.9393 | 1.9393 |
| (0.461, 0.487, 0.278) | 1.7207 | 1.7207 | 1.9379 | 1.9380 |
| (0.476, −0.452, 0.179) | 1.7231 | 1.7232 | 1.9436 | 1.9434 |
| (0.398, −0.412, 0.307) | 1.7202 | 1.7200 | 1.9377 | 1.9378 |

Over all the bands, weighted by how near each level is to its edge, the root mean square miss is 0.2 meV. The series overshoots the calculated edges by 1 meV at most.

### Valleys and band edges

A valley is a minimum of a band's distance from the gap. Minima with a barrier of under 15 meV between them count as one valley, which is placed at a point of symmetry if it holds one, and its depth is that of its lowest point. These lie within 0.3 eV of their edge. Copies are those that symmetry makes, less any that are joined in that way, and more copies or bands hold more carriers at the same energy.

| Carriers | k | Depth (eV) | Copies | Bands |
| --- | --- | --- | --- | --- |
| holes | (0.5, 0.5, 0) | 0.000 | 1 | 1 |
| holes | (0.5, 0, 0.5) | 0.220 | 1 | 1 |
| holes | (0.5, 0, 0.5) | 0.300 | 1 | 1 |
| electrons | (0, 0, 0) | 0.000 | 1 | 1 |
| electrons | (0, 0, 0) | 0.189 | 1 | 1 |

The highest valence band is 0.03 eV wide among the calculated points, and the lowest conduction band 0.03 eV.

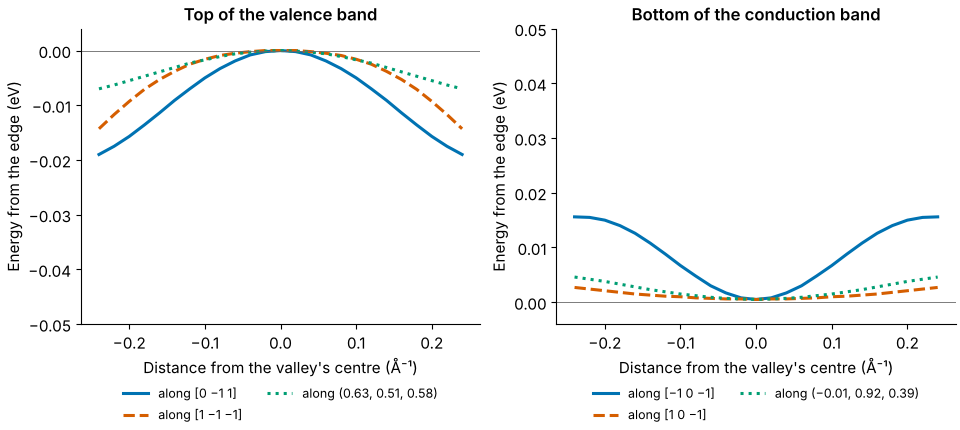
The interpolated bands of Na9CaCu9Hg6Pd2Br36 (S11) near each edge, in r²SCAN, along the three principal axes of that side's conductivity. Thick lines are the band at the edge, and thin ones any of the next three that come into view. The two panels have their own scales.

The band at the holes' edge, in eV from that edge, through k = (0.5, 0.5, 0):

| Distance (Å⁻¹) | Along [0 −1 1] | Along [1 −1 −1] | Along (0.63, 0.51, 0.58) |
| --- | --- | --- | --- |
| −0.24 | −0.0190 | −0.0143 | −0.0070 |
| −0.22 | −0.0175 | −0.0117 | −0.0063 |
| −0.20 | −0.0157 | −0.0093 | −0.0055 |
| −0.18 | −0.0136 | −0.0071 | −0.0047 |
| −0.16 | −0.0114 | −0.0053 | −0.0039 |
| −0.14 | −0.0091 | −0.0038 | −0.0031 |
| −0.12 | −0.0070 | −0.0025 | −0.0023 |
| −0.10 | −0.0050 | −0.0016 | −0.0017 |
| −0.08 | −0.0033 | −0.0009 | −0.0011 |
| −0.06 | −0.0019 | −0.0005 | −0.0006 |
| −0.04 | −0.0008 | −0.0002 | −0.0003 |
| −0.02 | −0.0002 | 0.0000 | −0.0001 |
| 0.00 | 0.0000 | 0.0000 | 0.0000 |
| 0.02 | −0.0002 | 0.0000 | −0.0001 |
| 0.04 | −0.0008 | −0.0002 | −0.0003 |
| 0.06 | −0.0019 | −0.0005 | −0.0006 |
| 0.08 | −0.0033 | −0.0009 | −0.0011 |
| 0.10 | −0.0050 | −0.0016 | −0.0017 |
| 0.12 | −0.0070 | −0.0025 | −0.0023 |
| 0.14 | −0.0091 | −0.0038 | −0.0031 |
| 0.16 | −0.0114 | −0.0053 | −0.0039 |
| 0.18 | −0.0136 | −0.0071 | −0.0047 |
| 0.20 | −0.0157 | −0.0093 | −0.0055 |
| 0.22 | −0.0175 | −0.0117 | −0.0063 |
| 0.24 | −0.0190 | −0.0143 | −0.0070 |

Its rise is its mean move away from the gap at ±0.04 Å⁻¹, and a parabola has m/mₑ = 3.81 eV Å² × k² over that rise. These masses are the fitted series' at this one point, and the next section's average over all the warm carriers.

| Along | Rise (meV) | Mass (mₑ) |
| --- | --- | --- |
| [0 −1 1] | 0.80 | 7.6 |
| [1 −1 −1] | 0.20 | flat |
| (0.63, 0.51, 0.58) | 0.30 | 20 |

The band at the electrons' edge, in eV from that edge, through k = (0, 0, 0):

| Distance (Å⁻¹) | Along [−1 0 −1] | Along [1 0 −1] | Along (−0.01, 0.92, 0.39) |
| --- | --- | --- | --- |
| −0.24 | 0.0156 | 0.0027 | 0.0046 |
| −0.22 | 0.0155 | 0.0024 | 0.0042 |
| −0.20 | 0.0150 | 0.0021 | 0.0038 |
| −0.18 | 0.0140 | 0.0018 | 0.0033 |
| −0.16 | 0.0126 | 0.0015 | 0.0028 |
| −0.14 | 0.0108 | 0.0013 | 0.0023 |
| −0.12 | 0.0088 | 0.0011 | 0.0019 |
| −0.10 | 0.0067 | 0.0010 | 0.0015 |
| −0.08 | 0.0048 | 0.0008 | 0.0012 |
| −0.06 | 0.0030 | 0.0007 | 0.0009 |
| −0.04 | 0.0017 | 0.0006 | 0.0007 |
| −0.02 | 0.0008 | 0.0006 | 0.0006 |
| 0.00 | 0.0005 | 0.0005 | 0.0005 |
| 0.02 | 0.0008 | 0.0006 | 0.0006 |
| 0.04 | 0.0017 | 0.0006 | 0.0007 |
| 0.06 | 0.0030 | 0.0007 | 0.0009 |
| 0.08 | 0.0048 | 0.0008 | 0.0012 |
| 0.10 | 0.0067 | 0.0010 | 0.0015 |
| 0.12 | 0.0088 | 0.0011 | 0.0019 |
| 0.14 | 0.0108 | 0.0013 | 0.0023 |
| 0.16 | 0.0126 | 0.0015 | 0.0028 |
| 0.18 | 0.0140 | 0.0018 | 0.0033 |
| 0.20 | 0.0150 | 0.0021 | 0.0038 |
| 0.22 | 0.0155 | 0.0024 | 0.0042 |
| 0.24 | 0.0156 | 0.0027 | 0.0046 |

Its rises and masses are found in the same way.

| Along | Rise (meV) | Mass (mₑ) |
| --- | --- | --- |
| [−1 0 −1] | 1.20 | 5.1 |
| [1 0 −1] | 0.10 | flat |
| (−0.01, 0.92, 0.39) | 0.20 | flat |

### Effective masses

The mass that counts for conduction averages over every valley and band that the carriers occupy. With one time τ between collisions, σ = ne²τ/m, so the calculated σ/τ and n give the tensor 1/m without any knowledge of τ.

For holes at 300 K, BoltzTraP2 returned these densities and conductivities, with σ/τ in 10¹⁶ S/(m s):

| Fermi level into the band (eV) | Holes per cm³ | xx | xy | xz | yy | yz | zz |
| --- | --- | --- | --- | --- | --- | --- | --- |
| −0.280 | 1.45×10¹⁶ | 0.0003 | −0.0001 | −0.0001 | 0.0005 | −0.0002 | 0.0004 |
| −0.260 | 3.15×10¹⁶ | 0.0007 | −0.0002 | −0.0002 | 0.0011 | −0.0004 | 0.0009 |
| −0.240 | 6.83×10¹⁶ | 0.0016 | −0.0005 | −0.0005 | 0.0024 | −0.0009 | 0.0020 |
| −0.220 | 1.48×10¹⁷ | 0.0034 | −0.0012 | −0.0010 | 0.0051 | −0.0019 | 0.0043 |
| −0.200 | 3.21×10¹⁷ | 0.0074 | −0.0025 | −0.0021 | 0.0111 | −0.0040 | 0.0092 |
| −0.180 | 6.96×10¹⁷ | 0.0161 | −0.0055 | −0.0046 | 0.0241 | −0.0087 | 0.0200 |
| −0.160 | 1.51×10¹⁸ | 0.0347 | −0.0119 | −0.0099 | 0.0522 | −0.0189 | 0.0432 |
| −0.140 | 3.26×10¹⁸ | 0.0751 | −0.0256 | −0.0215 | 0.1128 | −0.0409 | 0.0933 |
| −0.120 | 7.04×10¹⁸ | 0.1617 | −0.0552 | −0.0462 | 0.2430 | −0.0880 | 0.2010 |
| −0.100 | 1.52×10¹⁹ | 0.3458 | −0.1180 | −0.0991 | 0.5196 | −0.1880 | 0.4296 |
| −0.080 | 3.23×10¹⁹ | 0.7278 | −0.2482 | −0.2093 | 1.0934 | −0.3950 | 0.9034 |
| −0.060 | 6.78×10¹⁹ | 1.4823 | −0.5049 | −0.4296 | 2.2264 | −0.8017 | 1.8370 |

Between those rows, the 1.0×10¹⁷ holes per cm³ of a net doping of 10¹⁷ have this σ/τ, in the same unit:

```
    0.002309    -0.000788    -0.000659
   -0.000788     0.003469    -0.001257
   -0.000659    -0.001257     0.002870
```

Dividing by ne²/mₑ = 0.2818, also in that unit, gives 1/m in 1/mₑ:

```
    0.00819    -0.00280    -0.00234
   -0.00280     0.01231    -0.00446
   -0.00234    -0.00446     0.01019
```

Its principal masses are over 30 along [0 1 −1], over 30 along [1 −1 −1] and over 30 along (0.63, 0.51, 0.58). The conductivity mass of grains side by side is their harmonic mean, 97.8 mₑ, which says only that the band is flat and its carriers are localised. The Fermi level lies 0.230 eV from the edge, inside the gap, where one parabolic band of free electrons would hold 3.41×10¹⁵ per cm³. The density-of-states mass is therefore (1.00×10¹⁷/3.41×10¹⁵)^(2/3) = 9.50 mₑ.

With four different tenths of the k-points left out of the fit, though never the two at the edges, the conductivity mass is 98.45, 98.98, 98.84 and 100.2. Its largest change, 2.5 mₑ, is taken as the error from the sampling.

For electrons at 300 K, BoltzTraP2 returned these densities and conductivities, with σ/τ in 10¹⁶ S/(m s):

| Fermi level into the band (eV) | Electrons per cm³ | xx | xy | xz | yy | yz | zz |
| --- | --- | --- | --- | --- | --- | --- | --- |
| −0.282 | 1.47×10¹⁶ | 0.0006 | −0.0001 | 0.0002 | 0.0002 | −0.0002 | 0.0006 |
| −0.262 | 3.19×10¹⁶ | 0.0013 | −0.0002 | 0.0005 | 0.0004 | −0.0005 | 0.0014 |
| −0.242 | 6.91×10¹⁶ | 0.0029 | −0.0004 | 0.0011 | 0.0008 | −0.0011 | 0.0030 |
| −0.222 | 1.50×10¹⁷ | 0.0063 | −0.0010 | 0.0024 | 0.0018 | −0.0024 | 0.0065 |
| −0.202 | 3.25×10¹⁷ | 0.0136 | −0.0021 | 0.0052 | 0.0039 | −0.0052 | 0.0142 |
| −0.182 | 7.03×10¹⁷ | 0.0296 | −0.0045 | 0.0113 | 0.0084 | −0.0113 | 0.0307 |
| −0.162 | 1.52×10¹⁸ | 0.0640 | −0.0097 | 0.0246 | 0.0181 | −0.0244 | 0.0664 |
| −0.142 | 3.30×10¹⁸ | 0.1383 | −0.0209 | 0.0531 | 0.0392 | −0.0528 | 0.1435 |
| −0.122 | 7.12×10¹⁸ | 0.2980 | −0.0450 | 0.1143 | 0.0844 | −0.1138 | 0.3091 |
| −0.102 | 1.53×10¹⁹ | 0.6373 | −0.0962 | 0.2442 | 0.1804 | −0.2436 | 0.6612 |
| −0.082 | 3.27×10¹⁹ | 1.3424 | −0.2022 | 0.5134 | 0.3797 | −0.5138 | 1.3927 |
| −0.062 | 6.86×10¹⁹ | 2.7388 | −0.4109 | 1.0436 | 0.7738 | −1.0511 | 2.8411 |

Between those rows, the 1.0×10¹⁷ electrons per cm³ of a net doping of 10¹⁷ have this σ/τ, in the same unit:

```
    0.004205    -0.000636     0.001614
   -0.000636     0.001191    -0.001606
    0.001614    -0.001606     0.004363
```

Dividing by ne²/mₑ = 0.2818, also in that unit, gives 1/m in 1/mₑ:

```
    0.01492    -0.00226     0.00573
   -0.00226     0.00423    -0.00570
    0.00573    -0.00570     0.01548
```

Its principal masses are over 30 along [1 0 1], over 30 along [1 0 −1] and over 30 along (−0.01, 0.92, 0.39). The conductivity mass of grains side by side is their harmonic mean, 86.6 mₑ, which says only that the band is flat and its carriers are localised. The Fermi level lies 0.233 eV from the edge, inside the gap, where one parabolic band of free electrons would hold 3.09×10¹⁵ per cm³. The density-of-states mass is therefore (1.00×10¹⁷/3.09×10¹⁵)^(2/3) = 10.2 mₑ.

With four different tenths of the k-points left out of the fit, though never the two at the edges, the conductivity mass is 86.63, 86.82, 90.99 and 88.00. Its largest change, 4.4 mₑ, is taken as the error from the sampling. BoltzTraP2's four fits and sums, for both carriers, took 12 s on 4 CPUs (Intel Xeon @ 2.80GHz).

Hotter carriers reach further from the edge, where a band is no longer a parabola and other valleys begin:

| Carriers | T (K) | Lightest | Middle | Heaviest | Conductivity mass | Density-of-states mass |
| --- | --- | --- | --- | --- | --- | --- |
| holes | 300 | over 30 | over 30 | over 30 | over 30 | 9.50 |
| holes | 600 | over 30 | over 30 | over 30 | over 30 | 5.59 |
| holes | 900 | over 30 | over 30 | over 30 | over 30 | 4.12 |
| electrons | 300 | over 30 | over 30 | over 30 | over 30 | 10.2 |
| electrons | 600 | over 30 | over 30 | over 30 | over 30 | 5.80 |
| electrons | 900 | over 30 | over 30 | over 30 | over 30 | 4.18 |

### The undoped crystal

A band holds carriers as N = 2(m kT/2πħ²)^(3/2) levels at its edge would, with m the density-of-states mass above. Heat then excites nᵢ = √(N_c N_v) exp(−E_g/2kT) of each kind. The gap is 0.195 + 1.477 = 1.672 eV, with the correction from the dielectric-dependent hybrid of r²SCAN, and is kept at its value for atoms at rest.

| T (K) | N_c (per cm³) | N_v (per cm³) | E_g/2kT | nᵢ (per cm³) | Fermi level above the valence top (eV) |
| --- | --- | --- | --- | --- | --- |
| 300 | 8.12×10²⁰ | 7.35×10²⁰ | 32.34 | 6.94×10⁶ | 0.835 |
| 600 | 9.92×10²⁰ | 9.39×10²⁰ | 16.17 | 9.15×10¹³ | 0.835 |
| 900 | 1.12×10²¹ | 1.09×10²¹ | 10.78 | 2.29×10¹⁶ | 0.835 |

### Limits

A mass's error bar is its largest change when a tenth of the k-points is left out of the fit. That covers the sampling alone, and not the functional or the model. Spin–orbit coupling is left out of S11, though heavy elements make up much of a band edge in the run that relaxed the cell, so that side's mass is uncertain. No Boltzmann mobility is given. The least direct gap is under 0.5 eV in the r²SCAN+rVV10 run that relaxed the cell, so the lightest mass is probably too small. Whether the crystal can be doped is a question for its defects.

## Thermoelectric transport in Na9CaCu9Hg6Pd2Br36 (S11)

The bands are VASP's, in r²SCAN, with a Hubbard U where the polymorph has one.

The values are those of state S11, which stands for the polymorph. The bands, and any rates of scattering, are those of the calculation of the carriers.

### From the bands alone

The Seebeck coefficient S is the mean entropy that a carrier takes with it, over its charge. It depends on how the time between collisions changes with energy, and not on its size, so with few carriers, all of one kind, the bands nearly settle it. Rigid bands are filled to each doping. Two simple models show how much it hangs on the scattering: one time for all carriers, and a rate in proportion to the density of states, as sound waves give. σ/τ is the conductivity for each second of that one time. A mean S is tr(σS)/tr σ, in which each direction counts by its conductivity, so off-diagonal terms can put it outside the three entries shown. The second model's rate can turn the sign of S, which is that model's doing and no prediction. Where heat excites about as many carriers as the doping gives, electrons and holes cancel in S, which then hangs on the gap and on the ratio of their times.

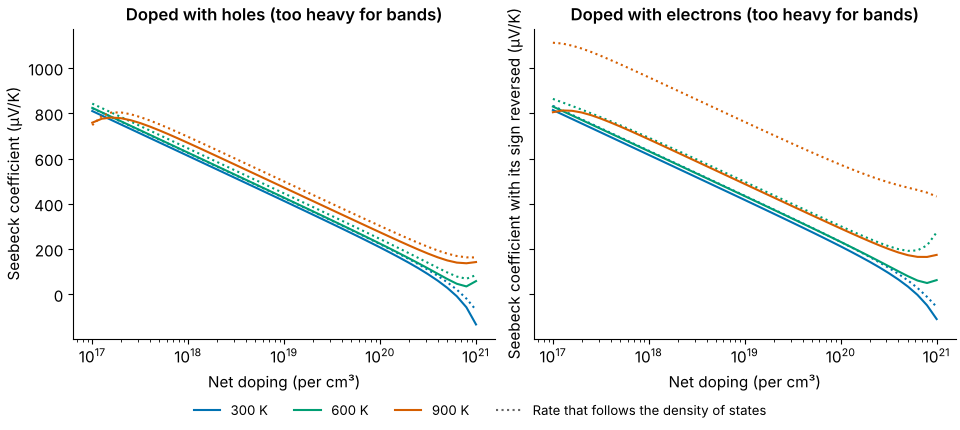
The Seebeck coefficient of Na9CaCu9Hg6Pd2Br36 (S11) from its bands alone, for grains side by side. Solid lines give every carrier the same time between collisions, and dotted ones a rate of scattering in proportion to the density of states. Where the carriers are too heavy for bands, the values are only formal.

With holes, which are too heavy for band transport, so that these are formal values, BoltzTraP2's sums give the following, with S in μV/K:

| T (K) | Net doping per cm³ | Fermi level into the band (eV) | S xx | S yy | S zz | Mean S | Mean S in the second model | σ/τ (S/(m s)) |
| --- | --- | --- | --- | --- | --- | --- | --- | --- |
| 300 | 10¹⁷ | −0.230 | +809 | +812 | +807 | +810 | +822 | 2.88×10¹³ |
| 300 | 3×10¹⁷ | −0.202 | +715 | +717 | +712 | +715 | +728 | 8.65×10¹³ |
| 300 | 10¹⁸ | −0.171 | +611 | +614 | +609 | +611 | +624 | 2.88×10¹⁴ |
| 300 | 3×10¹⁸ | −0.142 | +516 | +519 | +514 | +516 | +529 | 8.63×10¹⁴ |
| 300 | 10¹⁹ | −0.111 | +412 | +415 | +410 | +412 | +425 | 2.86×10¹⁵ |
| 300 | 3×10¹⁹ | −0.082 | +316 | +318 | +313 | +316 | +329 | 8.44×10¹⁵ |
| 300 | 10²⁰ | −0.049 | +207 | +209 | +204 | +207 | +222 | 2.65×10¹⁶ |
| 300 | 3×10²⁰ | −0.015 | +94 | +97 | +92 | +95 | +114 | 6.51×10¹⁶ |
| 300 | 10²¹ | +0.058 | −142 | −119 | −132 | −133 | −69 | 4.63×10¹⁶ |
| 600 | 10¹⁷ | −0.473 | +814 | +837 | +824 | +824 | +842 | 1.50×10¹³ |
| 600 | 3×10¹⁷ | −0.416 | +719 | +743 | +730 | +729 | +748 | 4.49×10¹³ |
| 600 | 10¹⁸ | −0.354 | +615 | +639 | +626 | +625 | +644 | 1.50×10¹⁴ |
| 600 | 3×10¹⁸ | −0.297 | +521 | +544 | +531 | +531 | +550 | 4.49×10¹⁴ |
| 600 | 10¹⁹ | −0.234 | +416 | +440 | +427 | +427 | +446 | 1.49×10¹⁵ |
| 600 | 3×10¹⁹ | −0.177 | +320 | +345 | +332 | +331 | +350 | 4.39×10¹⁵ |
| 600 | 10²⁰ | −0.111 | +212 | +239 | +225 | +224 | +244 | 1.38×10¹⁶ |
| 600 | 3×10²⁰ | −0.044 | +103 | +140 | +121 | +119 | +144 | 3.46×10¹⁶ |
| 600 | 10²¹ | +0.081 | −37 | +108 | +49 | +58 | +85 | 5.02×10¹⁶ |
| 900 | 10¹⁷ | −0.717 | +596 | +896 | +668 | +758 | +747 | 1.20×10¹³ |
| 900 | 3×10¹⁷ | −0.635 | +704 | +808 | +741 | +760 | +786 | 3.28×10¹³ |
| 900 | 10¹⁸ | −0.542 | +630 | +704 | +662 | +669 | +696 | 1.08×10¹⁴ |
| 900 | 3×10¹⁸ | −0.457 | +538 | +610 | +570 | +575 | +602 | 3.24×10¹⁴ |
| 900 | 10¹⁹ | −0.363 | +434 | +506 | +466 | +471 | +499 | 1.07×10¹⁵ |
| 900 | 3×10¹⁹ | −0.277 | +339 | +412 | +371 | +377 | +404 | 3.18×10¹⁵ |
| 900 | 10²⁰ | −0.179 | +233 | +311 | +267 | +274 | +302 | 1.02×10¹⁶ |
| 900 | 3×10²⁰ | −0.082 | +131 | +226 | +174 | +184 | +214 | 2.71×10¹⁶ |
| 900 | 10²¹ | +0.070 | +40 | +176 | +110 | +143 | +163 | 6.60×10¹⁶ |

With four different tenths of the k-points left out of the fit, the mean S at 300 K and 10¹⁹ holes per cm³ is +412.0, +411.8, +412.1 and +412.1.

With electrons, which are too heavy for band transport, so that these are formal values, BoltzTraP2's sums give the following, with S in μV/K:

| T (K) | Net doping per cm³ | Fermi level into the band (eV) | S xx | S yy | S zz | Mean S | Mean S in the second model | σ/τ (S/(m s)) |
| --- | --- | --- | --- | --- | --- | --- | --- | --- |
| 300 | 10¹⁷ | −0.233 | −815 | −807 | −811 | −814 | −833 | 3.25×10¹³ |
| 300 | 3×10¹⁷ | −0.204 | −721 | −713 | −717 | −720 | −738 | 9.76×10¹³ |
| 300 | 10¹⁸ | −0.173 | −617 | −609 | −613 | −616 | −634 | 3.25×10¹⁴ |
| 300 | 3×10¹⁸ | −0.145 | −522 | −514 | −518 | −521 | −540 | 9.74×10¹⁴ |
| 300 | 10¹⁹ | −0.113 | −418 | −410 | −414 | −417 | −435 | 3.23×10¹⁵ |
| 300 | 3×10¹⁹ | −0.085 | −322 | −314 | −318 | −321 | −340 | 9.54×10¹⁵ |
| 300 | 10²⁰ | −0.052 | −213 | −205 | −209 | −212 | −232 | 3.01×10¹⁶ |
| 300 | 3×10²⁰ | −0.018 | −101 | −93 | −96 | −100 | −123 | 7.52×10¹⁶ |
| 300 | 10²¹ | +0.055 | +118 | +123 | +116 | +109 | +56 | 5.89×10¹⁶ |
| 600 | 10¹⁷ | −0.476 | −825 | −823 | −826 | −830 | −863 | 1.75×10¹³ |
| 600 | 3×10¹⁷ | −0.419 | −731 | −732 | −732 | −735 | −786 | 5.26×10¹³ |
| 600 | 10¹⁸ | −0.357 | −628 | −631 | −630 | −632 | −692 | 1.75×10¹⁴ |
| 600 | 3×10¹⁸ | −0.300 | −533 | −538 | −535 | −538 | −600 | 5.26×10¹⁴ |
| 600 | 10¹⁹ | −0.237 | −429 | −435 | −431 | −434 | −497 | 1.74×10¹⁵ |
| 600 | 3×10¹⁹ | −0.180 | −333 | −340 | −336 | −338 | −403 | 5.16×10¹⁵ |
| 600 | 10²⁰ | −0.114 | −226 | −234 | −229 | −232 | −301 | 1.63×10¹⁶ |
| 600 | 3×10²⁰ | −0.047 | −121 | −136 | −127 | −129 | −216 | 4.16×10¹⁶ |
| 600 | 10²¹ | +0.075 | −28 | −136 | −64 | −63 | −274 | 7.08×10¹⁶ |
| 900 | 10¹⁷ | −0.719 | −810 | −629 | −820 | −805 | −1112 | 1.46×10¹³ |
| 900 | 3×10¹⁷ | −0.637 | −767 | −871 | −792 | −780 | −1058 | 4.06×10¹³ |
| 900 | 10¹⁸ | −0.544 | −670 | −814 | −697 | −685 | −959 | 1.34×10¹⁴ |
| 900 | 3×10¹⁸ | −0.459 | −576 | −723 | −604 | −591 | −865 | 4.02×10¹⁴ |
| 900 | 10¹⁹ | −0.365 | −473 | −621 | −500 | −487 | −762 | 1.33×10¹⁵ |
| 900 | 3×10¹⁹ | −0.279 | −378 | −529 | −406 | −393 | −669 | 3.96×10¹⁵ |
| 900 | 10²⁰ | −0.181 | −275 | −435 | −305 | −291 | −572 | 1.28×10¹⁶ |
| 900 | 3×10²⁰ | −0.083 | −185 | −374 | −220 | −204 | −498 | 3.46×10¹⁶ |
| 900 | 10²¹ | +0.074 | −155 | −395 | −190 | −174 | −432 | 9.35×10¹⁶ |

With four different tenths of the k-points left out of the fit, the mean S at 300 K and 10¹⁹ electrons per cm³ is −416.8, −416.9, −416.1 and −417.0.

### Limits

The error bar on a Seebeck coefficient from the bands alone is its largest change when a tenth of the k-points is left out of the fit. That covers the sampling alone, and not the functional or the model. Spin–orbit coupling is left out of S11, though heavy elements make up much of a band edge in the run that relaxed the cell, so that side's mass is uncertain. No power factor is given. The least direct gap is under 0.5 eV in the r²SCAN+rVV10 run that relaxed the cell, so the lightest mass is probably too small. The holes are so heavy that they may hop, and the Seebeck coefficient of a band then doesn't apply. The electrons are so heavy that they may hop, and the Seebeck coefficient of a band then doesn't apply. The bands are taken as rigid, and as they are at 0 K. Whether the crystal can be doped so far, or survives these temperatures, isn't decided here.
